# Simulated properties of Na5SbO, polymorph S2

The nominal charges in Na5SbO are Na +1, Sb -3 and O -2. A structure search gave the polymorphs and their orderings their names. “The learned potential” is the interatomic potential of that search. Our DFT code, like VASP, is a plane-wave DFT code. These logs supplement a report on the compound, whose other calculations supply the inputs that aren't derived here.

S2, an ordered state, as relaxed in r²SCAN+rVV10 with no U, in fractional coordinates:
C2/m; a 15.880, b 6.319, c 5.940, α 90.0, β 90.9, γ 90.0
Na 8j 0.671 0.757 0.314
Na 4g 0.000 0.267 0.000
Na 4h 0.000 0.286 0.500
Na 4i 0.659 0.000 0.906
Sb 4i 0.848 0.000 0.223
O 4i 0.931 0.500 0.762
Na has 3 or 4 Sb/O at 2.27–3.52 Å (uncounted ones from 3.59).
By those neighbours, the Na polyhedra share corners and edges with one another and form a three-dimensional network. All the bonds between cations and anions together form a three-dimensional network.

A calculation below may use another cell or other axes, or relax the structure again.

## Charges and bonding of Na5SbO in polymorph S2

It is one ordered structure, in space group C2/m.

Bader's analysis divides space at the surfaces across which the electron density has no gradient, so that each nucleus has a basin. The basins were found in the density of all electrons, rebuilt from the projector-augmented waves, with the weights of Yu and Trinkle in critic2. The smooth valence density was then added up in them, since a grid can't resolve the cusps at the nuclei.

The cell has 14 atoms, and these vectors in Å, which fix the axes x, y and z and all fractional coordinates: a₁ = (0.0797, 0.0000, -5.9395); a₂ = (0.0000, -6.3188, 0.0000); a₃ = (-7.9397, 3.1594, 0.0250). The density is that of r²SCAN+rVV10 in VASP at 600 eV, on a 4×4×3 mesh of k-points, and is tabulated on a grid of 100×108×144 points.

```
       N       E                     dE             d eps       ncg     rms          rms(c)
DAV:   1    -0.107975683846E+03   -0.10798E+03   -0.30991E+00  5648   0.150E+01    0.160E+00
DAV:   2    -0.107883361191E+03    0.92323E-01   -0.25812E-01  6392   0.687E+00    0.578E-01
DAV:   3    -0.107878580208E+03    0.47810E-02   -0.86460E-02  6048   0.193E+00    0.458E-01
DAV:   4    -0.107884351380E+03   -0.57712E-02   -0.67173E-02  6280   0.247E+00    0.585E-01
DAV:   5    -0.107874485738E+03    0.98656E-02   -0.29503E-02  5808   0.136E+00    0.644E-02
DAV:   6    -0.107874753712E+03   -0.26797E-03   -0.67034E-03  6592   0.446E-01    0.101E-01
DAV:   7    -0.107874395400E+03    0.35831E-03   -0.65625E-04  4896   0.191E-01    0.265E-02
DAV:   8    -0.107874327686E+03    0.67714E-04   -0.19127E-04  4744   0.110E-01    0.745E-03
DAV:   9    -0.107874299525E+03    0.28161E-04   -0.17691E-05  3040   0.372E-02    0.831E-03
DAV:  10    -0.107874280240E+03    0.19285E-04   -0.20073E-06  2320   0.285E-02    0.311E-03
DAV:  11    -0.107874271700E+03    0.85393E-05   -0.11700E-06  2288   0.287E-02    0.142E-03
DAV:  12    -0.107874268957E+03    0.27435E-05   -0.96314E-07  2288   0.251E-02
   1 F= -.10787427E+03 E0= -.10787427E+03  d E =-.939610E-21
```

This is critic2's table, with the atoms in order of atomic number. Volumes are in bohr³, each of 0.14818 Å³. The last column has the valence electrons in each basin, and the columns cp, ncp and mult, which label the sites, aren't used. Nor are Pop and Lap, the sums of the whole density and its Laplacian, which the cusps spoil.

```
* Integrated atomic properties
# Integrable properties 1 to 4
# Id   cp   ncp   Name  Z   mult     Volume            Pop             Lap          electrons
  1    1    1      O    8   --   1.56001133E+02  9.63315921E+00  2.50993043E-01  7.62965775E+00
  2    2    1      O    8   --   1.56001121E+02  9.63315680E+00  2.51044722E-01  7.62965761E+00
  3    3    2      Na   11  --   7.39592709E+01  1.01496174E+01 -2.15923511E-01  6.22463337E+00
  4    4    3      Na   11  --   6.70300262E+01  1.05139452E+01  2.17610263E-01  6.21223341E+00
  5    5    2      Na   11  --   7.39845493E+01  1.01356963E+01  4.74332992E-01  6.22456814E+00
  6    6    4      Na   11  --   7.09972303E+01  1.05475897E+01  5.39742663E-02  6.20743571E+00
  7    7    2      Na   11  --   7.39845489E+01  1.01357004E+01  4.73578692E-01  6.22456785E+00
  8    8    3      Na   11  --   6.70300252E+01  1.05141367E+01  2.17656410E-01  6.21223355E+00
  9    9    5      Na   11  --   7.59429670E+01  1.01815188E+01  2.54897700E-01  6.21599987E+00
  10   10   5      Na   11  --   7.59429685E+01  1.01815338E+01  2.54868774E-01  6.21599976E+00
  11   11   2      Na   11  --   7.39592689E+01  1.01495502E+01 -2.15734852E-01  6.22463330E+00
  12   12   4      Na   11  --   7.09972320E+01  1.05477958E+01  5.46243005E-02  6.20743583E+00
  13   13   6      Sb   51  --   4.87481253E+02  5.15895585E+01 -1.03636663E+00  1.72854721E+01
  14   14   6      Sb   51  --   4.87481238E+02  5.15895385E+01 -1.03555618E+00  1.72854720E+01
------------------------------------------------------------------------------------------------
  Sum                            2.01079283E+03  2.25502497E+02 -9.65338920E-12  1.12000000E+02
```

critic2 took 4.8 s, reading the grids included, with 16 threads (Intel(R) Xeon(R) Processor).

The basins hold 112.000 of the cell's 112 valence electrons, and fill 297.97 of its 297.97 Å³. An atom's charge is the valence count that the calculation gives it, less the electrons N in its basin. Its radius is that of a sphere of the basin's volume.

| Site | Atoms | Fractional position | Valence | N | Charge (e) | Volume (Å³) | Radius (Å) |
| --- | --- | --- | --- | --- | --- | --- | --- |
| Na1 | 4 | 0.686 0.571 0.657 | 7 | 6.225 | +0.775 | 10.96 | 1.38 |
| Na2 | 2 | 0.000 0.733 0.000 | 7 | 6.212 | +0.788 | 9.93 | 1.33 |
| Na3 | 2 | 0.500 0.714 0.000 | 7 | 6.207 | +0.793 | 10.52 | 1.36 |
| Na4 | 2 | 0.094 0.341 0.682 | 7 | 6.216 | +0.784 | 11.25 | 1.39 |
| Sb | 2 | 0.777 0.152 0.303 | 15 | 17.285 | -2.285 | 72.24 | 2.58 |
| O | 2 | 0.238 0.569 0.139 | 6 | 7.630 | -1.630 | 23.12 | 1.77 |

For an error bar the charges were found again in r²SCAN with lighter settings: 500 eV, a 2×2×2 mesh, a grid of 90×90×120 points and no rVV10.

```
* Integrated atomic properties
# Integrable properties 1 to 4
# Id   cp   ncp   Name  Z   mult     Volume            Pop             Lap          electrons
  1    1    1      O    8   --   1.55609670E+02  9.59106880E+00 -4.49032667E-01  7.62532877E+00
  2    2    1      O    8   --   1.55609657E+02  9.59106781E+00 -4.49383277E-01  7.62532863E+00
  3    3    2      Na   11  --   7.39302839E+01  1.01446402E+01  4.69820966E-01  6.21997508E+00
  4    4    3      Na   11  --   6.70271620E+01  1.10763892E+01 -9.49532774E-01  6.21106110E+00
  5    5    2      Na   11  --   7.39799068E+01  1.02960680E+01  1.97372044E+00  6.22000112E+00
  6    6    4      Na   11  --   7.12138417E+01  1.04079280E+01  3.14306557E-01  6.20696423E+00
  7    7    2      Na   11  --   7.39799071E+01  1.02958356E+01  1.97321461E+00  6.22000084E+00
  8    8    3      Na   11  --   6.70271607E+01  1.10759759E+01 -9.49158075E-01  6.21106123E+00
  9    9    5      Na   11  --   7.52990806E+01  1.01281131E+01  1.98148398E-01  6.20986999E+00
  10   10   5      Na   11  --   7.52990823E+01  1.01279949E+01  1.97628252E-01  6.20986988E+00
  11   11   2      Na   11  --   7.39302834E+01  1.01446110E+01  4.69698999E-01  6.21997503E+00
  12   12   4      Na   11  --   7.12138440E+01  1.04080999E+01  3.14952763E-01  6.20696436E+00
  13   13   6      Sb   51  --   4.88336484E+02  5.15857836E+01 -1.55731363E+00  1.73067990E+01
  14   14   6      Sb   51  --   4.88336469E+02  5.15858489E+01 -1.55707057E+00  1.73067989E+01
------------------------------------------------------------------------------------------------
  Sum                            2.01079283E+03  2.26459425E+02 -1.40185641E-11  1.11999998E+02
```

critic2 took 3.4 s, reading the grids included, with 16 threads (Intel(R) Xeon(R) Processor).

Then they were found with those settings in the hybrid HSE06.

```
       N       E                     dE             d eps       ncg     rms          rms(c)
DAV:   1    -0.489831150792E+02   -0.48983E+02   -0.11770E+00  1088   0.865E+00    0.432E-01
DAV:   2    -0.490019195697E+02   -0.18804E-01   -0.16063E-01  1328   0.318E+00    0.352E-01
DAV:   3    -0.490011302921E+02    0.78928E-03   -0.30290E-03   840   0.525E-01    0.255E-01
DAV:   4    -0.490001562644E+02    0.97403E-03   -0.63679E-04   696   0.378E-01    0.185E-01
DAV:   5    -0.489997477224E+02    0.40854E-03   -0.66512E-04   600   0.435E-01    0.135E-01
DAV:   6    -0.489996056654E+02    0.14206E-03   -0.36957E-04   560   0.446E-01    0.100E-01
DAV:   7    -0.489995477310E+02    0.57934E-04   -0.23038E-04   432   0.448E-01    0.745E-02
DAV:   8    -0.489995250002E+02    0.22731E-04   -0.19590E-04   432   0.428E-01    0.555E-02
DAV:   9    -0.489995208729E+02    0.41273E-05   -0.18207E-04   432   0.384E-01    0.405E-02
DAV:  10    -0.489995245466E+02   -0.36737E-05   -0.14256E-04   424   0.399E-01    0.302E-02
DAV:  11    -0.489995316444E+02   -0.70978E-05   -0.12624E-04   408   0.311E-01    0.221E-02
DAV:  12    -0.489995394388E+02   -0.77944E-05   -0.98209E-05   392   0.319E-01    0.162E-02
DAV:  13    -0.489995467686E+02   -0.73297E-05   -0.83914E-05   408   0.255E-01    0.124E-02
DAV:  14    -0.489995534665E+02   -0.66979E-05   -0.67094E-05   408   0.243E-01
   1 F= -.48999553E+02 E0= -.48999553E+02  d E =-.181080E-26
```

```
* Integrated atomic properties
# Integrable properties 1 to 4
# Id   cp   ncp   Name  Z   mult     Volume            Pop             Lap          electrons
  1    1    1      O    8   --   1.54342968E+02  9.58809756E+00 -4.46746144E-01  7.62231516E+00
  2    2    1      O    8   --   1.54342791E+02  9.58809858E+00 -4.47044123E-01  7.62231455E+00
  3    3    2      Na   11  --   7.43763421E+01  1.01535058E+01  4.27724634E-01  6.22858773E+00
  4    4    3      Na   11  --   6.73939964E+01  1.10829085E+01 -1.17439223E+00  6.21730689E+00
  5    5    2      Na   11  --   7.44436877E+01  1.03050116E+01  1.95948747E+00  6.22868844E+00
  6    6    4      Na   11  --   7.15535591E+01  1.04133149E+01  3.91914250E-01  6.21214600E+00
  7    7    2      Na   11  --   7.44436277E+01  1.03047790E+01  1.95919664E+00  6.22868922E+00
  8    8    3      Na   11  --   6.73940253E+01  1.10825015E+01 -1.17403106E+00  6.21730739E+00
  9    9    5      Na   11  --   7.56190134E+01  1.01358231E+01  6.52956994E-02  6.21736471E+00
  10   10   5      Na   11  --   7.56190323E+01  1.01357048E+01  6.47119478E-02  6.21736604E+00
  11   11   2      Na   11  --   7.43766289E+01  1.01534797E+01  4.27620753E-01  6.22859085E+00
  12   12   4      Na   11  --   7.15536600E+01  1.04134889E+01  3.92624854E-01  6.21214728E+00
  13   13   6      Sb   51  --   4.87667125E+02  5.15514459E+01 -1.22313484E+00  1.72735887E+01
  14   14   6      Sb   51  --   4.87666376E+02  5.15515214E+01 -1.22322785E+00  1.72735852E+01
------------------------------------------------------------------------------------------------
  Sum                            2.01079283E+03  2.26459681E+02 -9.22883991E-12  1.11999998E+02
```

The error bar is the root of the sum of the squares of the two changes in each element's mean. It covers the settings and the choice between these two functionals, and not the choice of how to divide space.

| Element | First run (e) | Lighter settings (e) | HSE06 (e) | ± |
| --- | --- | --- | --- | --- |
| Na | +0.783 | +0.786 | +0.779 | 0.008 |
| Sb | -2.285 | -2.307 | -2.274 | 0.039 |
| O | -1.630 | -1.625 | -1.622 | 0.005 |

Hirshfeld's rule divides space otherwise. It shares the density at each point among the atoms in proportion to their free, neutral densities, and usually gives smaller charges. Here it was applied to the smooth valence density of the first run.

```
* Integrated atomic properties
# Integrable properties 1 to 4
# Id   cp   ncp   Name  Z   mult     Volume            Pop             Lap          electrons
  1    1    1      O    8   --   7.30823591E+01  8.60479824E+00 -2.14586055E+00  6.60457976E+00
  2    2    1      O    8   --   7.30823591E+01  8.60479547E+00 -2.14586166E+00  6.60457929E+00
  3    3    2      Na   11  --   1.40234839E+02  1.07492761E+01  5.99123867E-01  6.82076156E+00
  4    4    3      Na   11  --   1.28199919E+02  1.11202096E+01  8.08869638E-01  6.81496078E+00
  5    5    2      Na   11  --   1.40234795E+02  1.07354317E+01  5.99546175E-01  6.82076200E+00
  6    6    4      Na   11  --   1.34678599E+02  1.11352728E+01  7.94266012E-01  6.79235523E+00
  7    7    2      Na   11  --   1.40234795E+02  1.07354323E+01  5.99525303E-01  6.82075837E+00
  8    8    3      Na   11  --   1.28199919E+02  1.11204030E+01  8.08877766E-01  6.81496269E+00
  9    9    5      Na   11  --   1.37289399E+02  1.07654024E+01  6.07909497E-01  6.79660980E+00
  10   10   5      Na   11  --   1.37289399E+02  1.07654152E+01  6.07895874E-01  6.79660753E+00
  11   11   2      Na   11  --   1.40234839E+02  1.07492081E+01  5.99116712E-01  6.82076073E+00
  12   12   4      Na   11  --   1.34678599E+02  1.11354805E+01  7.94272298E-01  6.79235685E+00
  13   13   6      Sb   51  --   2.51676507E+02  4.96406961E+01 -1.26384050E+00  1.53499730E+01
  14   14   6      Sb   51  --   2.51676507E+02  4.96406758E+01 -1.26384044E+00  1.53499726E+01
------------------------------------------------------------------------------------------------
  Sum                            2.01079283E+03  2.25502497E+02  4.39315251E-11  1.12000000E+02
```

critic2 took 18.9 s, reading the grids included, with 16 threads (Intel(R) Xeon(R) Processor).

| Element | Valence | Mean N | Hirshfeld charge (e) | Bader charge (e) |
| --- | --- | --- | --- | --- |
| Na | 7 | 6.809 | +0.191 | +0.783 |
| Sb | 15 | 15.350 | -0.350 | -2.285 |
| O | 6 | 6.605 | -0.605 | -1.630 |

The nominal charges are oxidation states that were assumed with the composition, and not calculated, so they need not be this structure's. Against them the mean Bader charges are Na +0.78 for +1 (78%), Sb -2.29 for -3 (76%) and O -1.63 for -2 (81%).

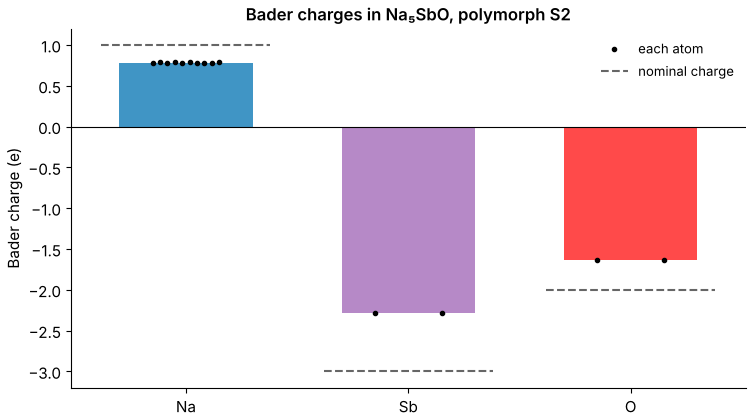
The Bader charge of each atom (dots) and each element's mean (bars), with the assumed nominal charges (dashed).

Neighbours are pairs with no third atom in the sphere that they span, and within 1.2 times either atom's nearest distance, with each distance scaled by the two covalent radii. A contact with under a fifth of the density of the densest one between the same elements is left out, as is one whose line dips twice. Along each pair's straight line the density of all electrons was interpolated, and its least value found. That lies close to the bond critical point of an unbent bond. It is low where closed shells touch, and higher where electrons are shared. Its place divides the distance into two radii.

| Pair | Distance (Å) | In the cell | Least density (e/Å³) | First radius (Å) | Second radius (Å) |
| --- | --- | --- | --- | --- | --- |
| Na1–O | 2.271 | 4 | 0.186 | 1.02 | 1.25 |
| Na2–O | 2.307 | 4 | 0.171 | 1.04 | 1.27 |
| Na3–O | 2.350 | 4 | 0.157 | 1.03 | 1.32 |
| Na4–O | 2.451 | 2 | 0.131 | 1.08 | 1.37 |
| Na1–Sb | 3.216 | 4 | 0.081 | 1.19 | 2.03 |
| Na2–Sb | 3.241 | 4 | 0.076 | 1.20 | 2.04 |
| Na4–Sb | 3.253 | 4 | 0.076 | 1.20 | 2.05 |
| Na1–Sb | 3.254 | 4 | 0.076 | 1.20 | 2.05 |
| Na3–Sb | 3.410 | 4 | 0.062 | 1.23 | 2.18 |
| Na4–Sb | 3.521 | 2 | 0.053 | 1.27 | 2.25 |
| Na1–Sb | 3.590 | 4 | 0.048 | 1.29 | 2.30 |
| Na3–Na3 | 2.705 | 1 | 0.043 | 1.35 | 1.35 |
| Na1–Na4 | 2.869 | 4 | 0.038 | 1.43 | 1.43 |
| Na2–Na2 | 2.942 | 1 | 0.050 | 1.47 | 1.47 |
| Na1–Na3 | 2.961 | 4 | 0.041 | 1.48 | 1.48 |
| Na2–Na3 | 2.972 | 4 | 0.039 | 1.49 | 1.49 |
| Na2–Na4 | 2.985 | 4 | 0.037 | 1.49 | 1.49 |
| Na1–Na1 | 3.065 | 2 | 0.048 | 1.53 | 1.53 |
| Na1–Na1 | 3.254 | 2 | 0.027 | 1.63 | 1.63 |
| Na1–Na1 | 3.307 | 2 | 0.031 | 1.65 | 1.65 |
| Na2–Na2 | 3.377 | 1 | 0.028 | 1.69 | 1.69 |
| Na1–Na4 | 3.421 | 4 | 0.025 | 1.71 | 1.71 |

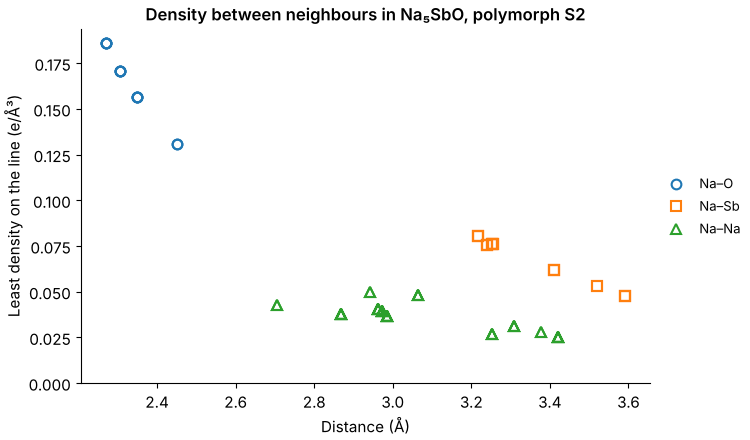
The least electron density on the straight line between each pair of neighbours, against their distance.

This is the density in e/Å³ along the densest contact of each pair of elements, against the share of the way from the first atom to the second.

| Share | Na–O, 2.27 Å | Na–Sb, 3.22 Å | Na–Na, 2.94 Å |
| --- | --- | --- | --- |
| 0.15 | 12 | 4.04 | 5.57 |
| 0.20 | 5.03 | 1.14 | 1.74 |
| 0.25 | 2.05 | 0.348 | 0.558 |
| 0.30 | 0.852 | 0.133 | 0.2 |
| 0.35 | 0.388 | 0.0833 | 0.0909 |
| 0.40 | 0.221 | 0.0854 | 0.0592 |
| 0.45 | 0.186 | 0.107 | 0.0512 |
| 0.50 | 0.223 | 0.142 | 0.0496 |
| 0.55 | 0.319 | 0.195 | 0.0512 |
| 0.60 | 0.49 | 0.273 | 0.0592 |
| 0.65 | 0.789 | 0.398 | 0.0909 |
| 0.70 | 1.31 | 0.646 | 0.2 |
| 0.75 | 2.19 | 1.36 | 0.558 |
| 0.80 | 3.61 | 4.12 | 1.74 |
| 0.85 | 5.59 | 14.2 | 5.57 |

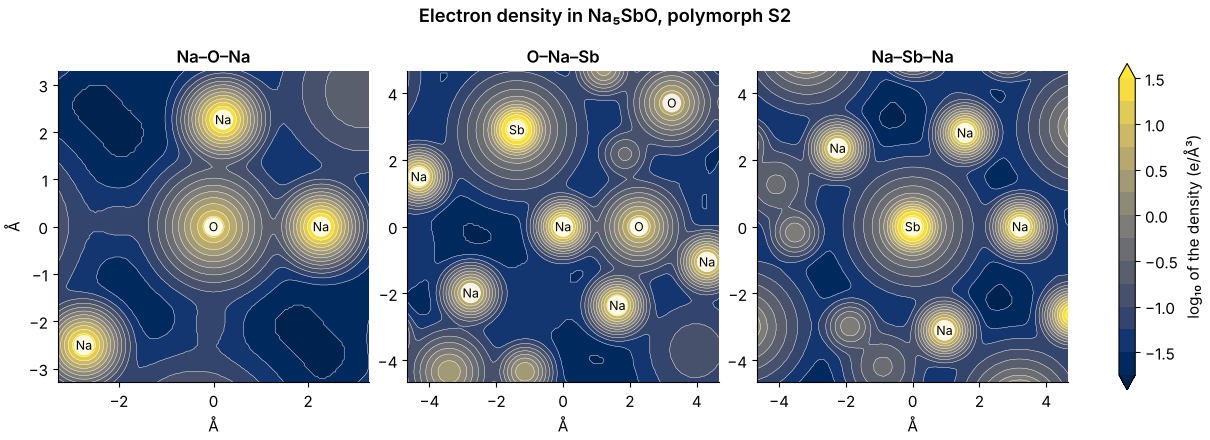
The density of all electrons in planes through Na–O–Na, O–Na–Sb and Na–Sb–Na, with contours a quarter of a decade apart. Atoms within 0.35 Å of a plane are labelled.

The electron localisation function, ELF, is near 1 where electrons pair, 0.5 in a uniform gas, and near 0 between closed shells. It was found from the smooth valence orbitals on a grid of 36×40×54 points, so it is only qualitative near a nucleus, and means nothing inside the cores. These are its values along the same lines.

| Share | Na–O | Na–Sb | Na–Na |
| --- | --- | --- | --- |
| 0.25 | 0.30 | 0.20 | 0.28 |
| 0.30 | 0.27 | 0.03 | 0.10 |
| 0.35 | 0.14 | 0.03 | 0.02 |
| 0.40 | 0.04 | 0.16 | 0.02 |
| 0.45 | 0.04 | 0.50 | 0.02 |
| 0.50 | 0.18 | 0.69 | 0.03 |
| 0.55 | 0.48 | 0.71 | 0.02 |
| 0.60 | 0.70 | 0.63 | 0.02 |
| 0.65 | 0.79 | 0.52 | 0.02 |
| 0.70 | 0.83 | 0.48 | 0.10 |
| 0.75 | 0.84 | 0.41 | 0.28 |

| Pair | Mean ELF where the density is least |
| --- | --- |
| Na–O | 0.04 |
| Na–Sb | 0.05 |
| Na–Na | 0.05 |

Its maxima above 0.6 that lie over 0.45 Å from every nucleus mark bonding pairs, lone pairs, or the closed outer shell of an anion or a cation. One this close to a heavy atom can lie inside its core. In a void with almost no density the function is unreliable. Those over 0.5 Å beyond the nearest atom's covalent radius aren't listed. This is the highest beside each site.

| Nearest site | ELF | Fractional position | Distance (Å) | Next nearest | Its distance (Å) |
| --- | --- | --- | --- | --- | --- |
| O | 0.84 | 0.278 0.475 0.130 | 0.62 | Na3 | 1.86 |
| Sb | 0.75 | 0.250 0.675 0.796 | 1.62 | Na4 | 2.17 |

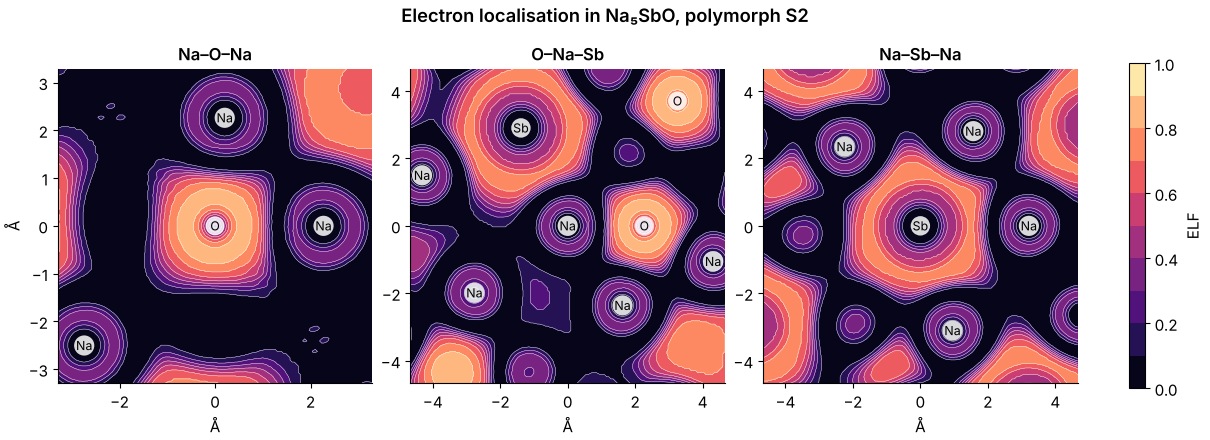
The electron localisation function of the valence electrons in planes through Na–O–Na, O–Na–Sb and Na–Sb–Na. Atoms within 0.35 Å of a plane are labelled, and values inside their cores mean nothing. Any specks or ragged edges where the density is low are numerical noise.

VASP averages an electron's electrostatic energy in the smooth density over a small sphere round each nucleus. Between atoms of one element, a lower energy tends to bind the core electrons more tightly. It isn't a core level, which also feels exchange and correlation, and the true shape of the atom's own shells inside its sphere. So calculated core levels can split by more or less. These are VASP's values in eV, with the atoms in order of atomic number.

```
 average (electrostatic) potential at core
       1-120.3917       2-120.3917       3 -52.4841       4 -51.9118       5 -52.4842
       6 -52.2561       7 -52.4844       8 -51.9117       9 -52.9002      10 -52.9004
      11 -52.4842      12 -52.2560      13 -88.9322      14 -88.9322
```

| Site | Energy at the core (eV) | Below the element's mean (eV) | Madelung potential of the Bader charges (V) | Of the nominal charges (V) |
| --- | --- | --- | --- | --- |
| Na1 | -52.484 | +0.08 | -6.48 | -8.32 |
| Na2 | -51.912 | -0.50 | -7.72 | -9.60 |
| Na3 | -52.256 | -0.15 | -6.95 | -8.57 |
| Na4 | -52.900 | +0.49 | -6.26 | -7.95 |
| Sb | -88.932 | 0.00 | +16.02 | +20.90 |
| O | -120.392 | 0.00 | +16.76 | +21.01 |

The Madelung potentials are Ewald sums over point charges at the other nuclei. A higher one binds electrons more tightly, but it leaves out the atom's own charge and the shapes of its neighbours, so it need not follow small shifts. Their energy, E = ½ Σ qV, is -6.46 eV per atom with the Bader charges and -10.53 with the nominal ones.

## Thermal expansion and heat capacity of polymorph S2

The phonons here are calculated in the learned interatomic potential that was used for the structure search.

A harmonic crystal doesn't expand. A real one does because its frequencies change with strain, so that straining it can lower the phonons' free energy at the cost of some elastic energy. Two routes are taken. The first expands to first order about the static structure, which gives every direction. The second finds the least of the free energy over several volumes, which also gives the bulk modulus against temperature, but it keeps the static shape of the cell at each volume. Neither includes the change of frequency that the phonons' own amplitudes bring.

### Polymorph S2

The structure (C2/m, 14 atoms) was taken from DFT and relaxed again in the learned potential, since phonons need a structure at rest in the forces that are used. Its volume went from 21.284 to 21.488 Å³ per atom, a change of 1.0%, and the furthest that an atom moved within the cell was 0.017 Å. The conventional cell is then a = 16.015, b = 6.335 and c = 5.931 Å, with α = 90.0°, β = 90.6° and γ = 90.0°.

The force constants come from moving each of the 14 atoms of the primitive cell by ±0.02 Å along three axes, in a supercell of 252 atoms whose shortest repeat is 18.3 Å. On a mesh of 12×12×8 wave vectors, which avoids Γ, the frequencies reach 11.89 THz and average 5.24 THz. The lowest is 0.25 THz, so none is imaginary.

The mesh's modes are spread as follows, per atom of the crystal. Each mode is divided among the elements by their shares of its kinetic energy.

| Frequency (THz) | All | O | Na | Sb |
| --- | --- | --- | --- | --- |
| 0.00 to 0.40 | 0.0009 | 0.0001 | 0.0004 | 0.0004 |
| 0.40 to 0.79 | 0.0060 | 0.0003 | 0.0027 | 0.0029 |
| 0.79 to 1.19 | 0.0264 | 0.0011 | 0.0144 | 0.0109 |
| 1.19 to 1.59 | 0.0784 | 0.0022 | 0.0414 | 0.0348 |
| 1.59 to 1.98 | 0.1381 | 0.0031 | 0.0687 | 0.0664 |
| 1.98 to 2.38 | 0.1858 | 0.0034 | 0.0904 | 0.0919 |
| 2.38 to 2.77 | 0.2278 | 0.0048 | 0.1111 | 0.1119 |
| 2.77 to 3.17 | 0.2083 | 0.0046 | 0.1488 | 0.0549 |
| 3.17 to 3.57 | 0.1514 | 0.0057 | 0.1266 | 0.0191 |
| 3.57 to 3.96 | 0.1555 | 0.0052 | 0.1322 | 0.0180 |
| 3.96 to 4.36 | 0.1660 | 0.0049 | 0.1544 | 0.0067 |
| 4.36 to 4.76 | 0.1243 | 0.0045 | 0.1172 | 0.0026 |
| 4.76 to 5.15 | 0.1425 | 0.0051 | 0.1354 | 0.0020 |
| 5.15 to 5.55 | 0.1246 | 0.0039 | 0.1193 | 0.0014 |
| 5.55 to 5.94 | 0.1234 | 0.0059 | 0.1166 | 0.0009 |
| 5.94 to 6.34 | 0.1574 | 0.0052 | 0.1514 | 0.0007 |
| 6.34 to 6.74 | 0.1665 | 0.0052 | 0.1607 | 0.0006 |
| 6.74 to 7.13 | 0.1849 | 0.0070 | 0.1772 | 0.0007 |
| 7.13 to 7.53 | 0.0815 | 0.0043 | 0.0769 | 0.0003 |
| 7.53 to 7.93 | 0.0795 | 0.0050 | 0.0742 | 0.0003 |
| 7.93 to 8.32 | 0.0388 | 0.0045 | 0.0343 | 0.0001 |
| 8.32 to 8.72 | 0.0053 | 0.0016 | 0.0038 | 0.0000 |
| 8.72 to 9.11 | 0.0689 | 0.0477 | 0.0211 | 0.0002 |
| 9.11 to 9.51 | 0.0226 | 0.0198 | 0.0027 | 0.0000 |
| 9.51 to 9.91 | 0.0366 | 0.0293 | 0.0072 | 0.0001 |
| 9.91 to 10.30 | 0.0835 | 0.0664 | 0.0169 | 0.0001 |
| 10.30 to 10.70 | 0.0936 | 0.0767 | 0.0168 | 0.0001 |
| 10.70 to 11.10 | 0.0620 | 0.0519 | 0.0100 | 0.0001 |
| 11.10 to 11.49 | 0.0468 | 0.0388 | 0.0079 | 0.0001 |
| 11.49 to 11.89 | 0.0128 | 0.0104 | 0.0023 | 0.0000 |

#### Heat capacity and entropy

With x = hν/kT, a mode adds k·x²eˣ/(eˣ − 1)² to the heat capacity, k[x/(eˣ − 1) − ln(1 − e⁻ˣ)] to the entropy, and hν/2 + kT ln(1 − e⁻ˣ) to the free energy. These are averaged over the mesh, and given per atom. The mean square frequency is 34.76 THz², which corresponds to a Debye temperature of (h/k)·√(5⟨ν²⟩/3) = 365 K.

| T (K) | Free energy (meV) | Energy (meV) | Entropy (k) | Cv (k) | Cv (J/(g K)) |
| --- | --- | --- | --- | --- | --- |
| 0 | 32.48 | 32.48 | 0.0000 | 0.0000 | 0.0000 |
| 30 | 32.37 | 32.77 | 0.1526 | 0.3889 | 0.0896 |
| 40 | 32.18 | 33.22 | 0.3004 | 0.6515 | 0.1500 |
| 50 | 31.85 | 33.89 | 0.4734 | 0.9066 | 0.2088 |
| 75 | 30.32 | 36.46 | 0.9493 | 1.4529 | 0.3346 |
| 100 | 27.76 | 40.04 | 1.4254 | 1.8536 | 0.4269 |
| 125 | 24.20 | 44.36 | 1.8712 | 2.1362 | 0.4920 |
| 150 | 19.73 | 49.19 | 2.2793 | 2.3350 | 0.5378 |
| 200 | 8.33 | 59.83 | 2.9883 | 2.5800 | 0.5942 |
| 250 | −5.86 | 71.27 | 3.5799 | 2.7148 | 0.6252 |
| 300 | −22.39 | 83.15 | 4.0826 | 2.7951 | 0.6437 |
| 350 | −40.94 | 95.31 | 4.5175 | 2.8463 | 0.6555 |
| 400 | −61.25 | 107.65 | 4.9000 | 2.8806 | 0.6634 |
| 450 | −83.11 | 120.12 | 5.2408 | 2.9048 | 0.6690 |
| 500 | −106.36 | 132.68 | 5.5478 | 2.9223 | 0.6730 |
| 600 | −156.54 | 157.97 | 6.0828 | 2.9456 | 0.6784 |
| 700 | −210.97 | 183.42 | 6.5380 | 2.9598 | 0.6817 |
| 800 | −269.05 | 208.96 | 6.9339 | 2.9691 | 0.6838 |
| 900 | −330.34 | 234.58 | 7.2840 | 2.9755 | 0.6853 |
| 1000 | −394.48 | 260.24 | 7.5977 | 2.9801 | 0.6864 |

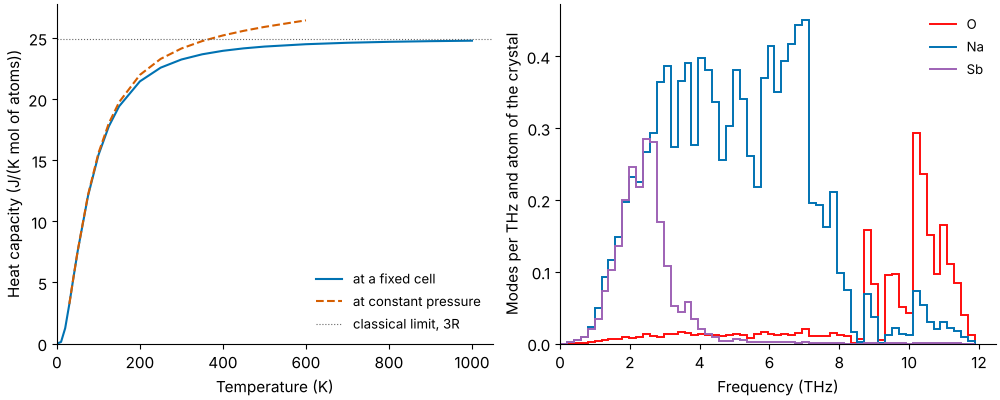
The lattice's heat capacity in S2 (left), and the density of the phonons from which it comes, divided among the elements by their shares of each mode's kinetic energy (right). The curve at constant pressure ends before the strain from warming passes 1.7% in the mean or 3% in one direction.

#### Stiffness

The cell was strained by ±0.6% in each of the six Voigt directions, with shears as engineering strains, and its atoms were relaxed each time. x, y and z are the Cartesian axes in which the conventional cell's unit vectors are a = (1.000, 0.000, 0.000), b = (0.000, 1.000, 0.000), c = (−0.011, 0.000, 1.000). Stresses are in GPa, and positive in tension.

| Strain | xx | yy | zz | yz | xz | xy | Energy (meV/atom) | Largest shift (Å) |
| --- | --- | --- | --- | --- | --- | --- | --- | --- |
| +xx | 0.341 | 0.075 | 0.071 | 0.000 | −0.024 | 0.000 | 0.138 | 0.005 |
| −xx | −0.355 | −0.080 | −0.079 | 0.000 | 0.029 | 0.000 | 0.142 | 0.004 |
| +yy | 0.076 | 0.340 | 0.089 | 0.000 | −0.005 | 0.000 | 0.138 | 0.005 |
| −yy | −0.079 | −0.355 | −0.095 | 0.000 | 0.005 | 0.000 | 0.142 | 0.004 |
| +zz | 0.075 | 0.088 | 0.240 | 0.000 | 0.012 | 0.000 | 0.096 | 0.015 |
| −zz | −0.077 | −0.094 | −0.251 | 0.000 | −0.010 | 0.000 | 0.100 | 0.015 |
| +yz | −0.001 | −0.002 | −0.004 | 0.116 | 0.001 | −0.019 | 0.046 | 0.008 |
| −yz | −0.002 | −0.002 | −0.004 | −0.116 | 0.001 | 0.019 | 0.046 | 0.008 |
| +xz | −0.029 | −0.006 | 0.010 | 0.000 | 0.106 | 0.000 | 0.043 | 0.006 |
| −xz | 0.024 | 0.003 | −0.015 | 0.000 | −0.103 | 0.000 | 0.042 | 0.006 |
| +xy | −0.002 | −0.001 | −0.002 | −0.020 | 0.001 | 0.118 | 0.048 | 0.005 |
| −xy | −0.002 | −0.001 | −0.002 | 0.020 | 0.001 | −0.118 | 0.047 | 0.005 |

Each column of the stiffness is the difference between two such stresses over 0.012. So C₁₁ = (0.341 − (−0.355))/0.012 = 58.0 GPa. Making the matrix symmetric and giving it the relaxed structure's symmetry changes no entry by more than 0.2 GPa.

| C (GPa) | xx | yy | zz | yz | xz | xy |
| --- | --- | --- | --- | --- | --- | --- |
| xx | 58.0 | 12.9 | 12.6 | 0.0 | −4.4 | 0.0 |
| yy | 12.9 | 57.9 | 15.3 | 0.0 | −0.8 | 0.0 |
| zz | 12.6 | 15.3 | 40.9 | 0.0 | 1.9 | 0.0 |
| yz | 0.0 | 0.0 | 0.0 | 19.3 | 0.0 | −3.2 |
| xz | −4.4 | −0.8 | 1.9 | 0.0 | 17.4 | 0.0 |
| xy | 0.0 | 0.0 | 0.0 | −3.2 | 0.0 | 19.7 |

Its least eigenvalue is 16.2 GPa, so it resists every strain. Its inverse is the compliance S, and one over the sum of S's upper left nine entries is the static bulk modulus under even pressure, 25.9 GPa.

#### Grüneisen parameters

The force constants were calculated again in each of the twelve strained cells. A mode with eigenvector e and angular frequency ω then has γᵢ = −⟨e|∂D/∂εᵢ|e⟩/(2ω²) = −∂ln ω/∂εᵢ, where D is the dynamical matrix, and its volume parameter is the mean of γ along x, y and z. The optical modes at Γ are these. Each tensor is given the relaxed structure's symmetry, since a supercell can have less. Modes within 0.005 THz share their mean. No separate long-range electric term is added to the phonons, so the splitting of longitudinal from transverse optical modes is missing at Γ and rough near it.

| Mode | THz | Mostly | γ xx | γ yy | γ zz | γ volume |
| --- | --- | --- | --- | --- | --- | --- |
| 4 | 1.76 | Na 88% | 4.07 | 0.10 | 9.68 | 4.62 |
| 5 | 1.80 | Na 96% | 5.08 | −2.00 | 8.14 | 3.74 |
| 6 | 1.87 | Sb 61% | 2.25 | 0.44 | −0.67 | 0.67 |
| 7 | 2.20 | Na 63% | 5.96 | 0.99 | 0.84 | 2.60 |
| 8 | 2.51 | Na 64% | 3.02 | 2.16 | 1.02 | 2.07 |
| 9 | 2.63 | Na 79% | 1.50 | 0.99 | 1.57 | 1.35 |
| 10 | 2.67 | Sb 59% | 1.07 | 0.92 | 1.23 | 1.07 |
| 11 | 2.77 | Na 71% | 3.41 | 1.61 | 2.47 | 2.50 |
| 12 | 2.79 | Sb 76% | 2.13 | 1.41 | 1.06 | 1.53 |
| 13 | 2.90 | Na 79% | 2.79 | 2.40 | 2.13 | 2.44 |
| 14 | 3.18 | Na 60% | 2.33 | 1.49 | 1.44 | 1.75 |
| 15 | 3.34 | Na 80% | 0.89 | 4.02 | 2.25 | 2.39 |
| 16 | 3.81 | Na 76% | 1.60 | 2.91 | 1.80 | 2.10 |
| 17 | 3.84 | Na 81% | 2.42 | 1.05 | 0.95 | 1.47 |
| 18 | 4.04 | Na 98% | 2.32 | 0.69 | 0.33 | 1.11 |
| 19 | 4.49 | Na 92% | 1.31 | 2.76 | 1.32 | 1.80 |
| 20 | 4.61 | Na 96% | 1.55 | 0.78 | −0.15 | 0.73 |
| 21 | 4.64 | Na 96% | 1.73 | 2.07 | 1.79 | 1.86 |
| 22 | 4.99 | Na 97% | 0.31 | 1.28 | 1.30 | 0.96 |
| 23 | 5.06 | Na 100% | 1.41 | 0.96 | 0.73 | 1.03 |
| 24 | 5.25 | Na 93% | 2.16 | 0.74 | 0.35 | 1.08 |
| 25 | 5.35 | Na 97% | 1.56 | 0.72 | 1.23 | 1.17 |
| 26 | 5.91 | Na 98% | 1.10 | 1.10 | 1.05 | 1.09 |
| 27 | 5.95 | Na 98% | 1.71 | 0.57 | 0.72 | 1.00 |
| 28 | 6.19 | Na 91% | 1.04 | 0.80 | 0.22 | 0.69 |
| 29 | 6.41 | Na 97% | 1.21 | 0.88 | 1.05 | 1.04 |
| 30 | 6.55 | Na 96% | 0.55 | 1.51 | −0.22 | 0.62 |
| 31 | 6.89 | Na 95% | 1.05 | 0.64 | 0.44 | 0.71 |
| 32 | 7.05 | Na 92% | 0.23 | 1.09 | 0.42 | 0.58 |
| 33 | 7.19 | Na 97% | 0.61 | 0.98 | 0.90 | 0.83 |
| 34 | 7.27 | Na 91% | 0.58 | −0.07 | 1.26 | 0.59 |
| 35 | 7.85 | Na 94% | 0.71 | 1.49 | 0.81 | 1.00 |
| 36 | 8.31 | Na 88% | 0.81 | 0.90 | 0.88 | 0.86 |
| 37 | 8.79 | O 68% | 1.53 | 0.99 | 1.34 | 1.28 |
| 38 | 9.30 | O 89% | 1.49 | 0.78 | 1.19 | 1.15 |
| 39 | 10.19 | O 79% | 1.43 | 1.24 | 1.15 | 1.27 |
| 40 | 10.45 | O 75% | 0.92 | 1.51 | 0.58 | 1.00 |
| 41 | 10.64 | O 86% | 1.27 | 1.00 | 1.02 | 1.10 |
| 42 | 10.93 | O 82% | 0.94 | 1.31 | 0.43 | 0.89 |

Over the whole mesh, with the branches numbered by frequency at each wave vector:

| Branch | Range (THz) | Mean γ | Its standard deviation | Heat capacity at 300 K (k) | Mostly |
| --- | --- | --- | --- | --- | --- |
| 1 | 0.25 to 1.81 | 3.09 | 1.60 | 0.996 | Na 52% |
| 2 | 0.30 to 1.91 | 2.21 | 0.90 | 0.995 | Na 50% |
| 3 | 0.45 to 2.07 | 1.89 | 0.68 | 0.993 | Sb 52% |
| 4 | 1.54 to 2.23 | 1.82 | 0.74 | 0.992 | Sb 50% |
| 5 | 1.66 to 2.36 | 1.70 | 0.53 | 0.990 | Sb 51% |
| 6 | 1.83 to 2.50 | 1.64 | 0.68 | 0.989 | Na 52% |
| 7 | 2.03 to 2.60 | 1.52 | 0.52 | 0.988 | Na 50% |
| 8 | 2.09 to 2.72 | 1.45 | 0.37 | 0.986 | Na 49% |
| 9 | 2.46 to 3.00 | 1.48 | 0.41 | 0.985 | Na 54% |
| 10 | 2.62 to 3.18 | 1.65 | 0.40 | 0.983 | Na 57% |
| 11 | 2.67 to 3.27 | 1.89 | 0.51 | 0.982 | Na 73% |
| 12 | 2.78 to 3.36 | 1.88 | 0.42 | 0.980 | Na 77% |
| 13 | 2.92 to 3.48 | 1.82 | 0.39 | 0.979 | Na 80% |
| 14 | 3.10 to 3.68 | 1.72 | 0.37 | 0.975 | Na 84% |
| 15 | 3.34 to 3.81 | 1.80 | 0.31 | 0.973 | Na 85% |
| 16 | 3.56 to 4.01 | 1.68 | 0.35 | 0.971 | Na 84% |
| 17 | 3.74 to 4.26 | 1.47 | 0.30 | 0.967 | Na 88% |
| 18 | 3.97 to 4.40 | 1.31 | 0.20 | 0.964 | Na 93% |
| 19 | 4.08 to 4.71 | 1.26 | 0.23 | 0.961 | Na 94% |
| 20 | 4.26 to 4.81 | 1.25 | 0.24 | 0.958 | Na 94% |
| 21 | 4.47 to 4.96 | 1.27 | 0.25 | 0.954 | Na 95% |
| 22 | 4.80 to 5.14 | 1.19 | 0.20 | 0.949 | Na 95% |
| 23 | 4.97 to 5.45 | 1.18 | 0.15 | 0.945 | Na 95% |
| 24 | 5.13 to 5.67 | 1.21 | 0.17 | 0.941 | Na 96% |
| 25 | 5.23 to 5.80 | 1.02 | 0.18 | 0.936 | Na 94% |
| 26 | 5.68 to 5.98 | 0.97 | 0.15 | 0.930 | Na 95% |
| 27 | 5.83 to 6.22 | 0.94 | 0.12 | 0.926 | Na 96% |
| 28 | 5.98 to 6.42 | 0.90 | 0.13 | 0.922 | Na 96% |
| 29 | 6.23 to 6.51 | 0.88 | 0.12 | 0.918 | Na 96% |
| 30 | 6.42 to 6.69 | 0.87 | 0.12 | 0.913 | Na 96% |
| 31 | 6.58 to 6.89 | 0.81 | 0.09 | 0.909 | Na 97% |
| 32 | 6.71 to 7.11 | 0.76 | 0.13 | 0.905 | Na 96% |
| 33 | 6.83 to 7.31 | 0.78 | 0.08 | 0.900 | Na 96% |
| 34 | 6.99 to 7.48 | 0.77 | 0.07 | 0.896 | Na 95% |
| 35 | 7.44 to 7.93 | 0.85 | 0.05 | 0.884 | Na 95% |
| 36 | 7.54 to 8.44 | 0.82 | 0.06 | 0.874 | Na 89% |
| 37 | 8.69 to 9.14 | 1.34 | 0.05 | 0.847 | O 69% |
| 38 | 9.30 to 10.21 | 1.05 | 0.04 | 0.823 | O 82% |
| 39 | 10.15 to 10.38 | 1.12 | 0.09 | 0.804 | O 80% |
| 40 | 10.26 to 10.83 | 1.11 | 0.07 | 0.797 | O 81% |
| 41 | 10.46 to 11.14 | 1.00 | 0.09 | 0.784 | O 84% |
| 42 | 10.94 to 11.89 | 0.89 | 0.08 | 0.767 | O 83% |

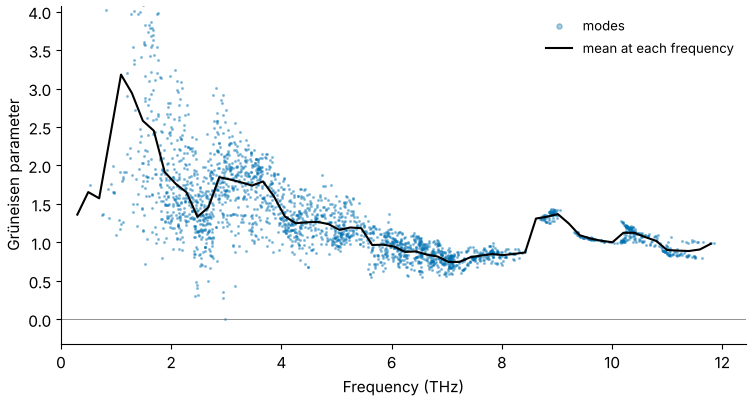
The volume Grüneisen parameters of 2,500 modes of S2 picked at random from the mesh, of which 13 lie outside the plot. A positive one softens as the crystal swells. Modes with a negative one hold 0.0% of the heat capacity at 300 K.

#### Expansion to first order

Warming at a fixed cell builds up a thermal pressure, positive in compression, whose slope with temperature is Σ c·γᵢ/V over the modes, where c is a mode's heat capacity. Letting the cell yield turns that into α = S·Σ c·γ/V. At 300 K, Cv = 2.7951 k per atom and V = 21.488 Å³ per atom, so Cv/V = 1.7959 MPa/K.

| Direction | γ, weighted by heat capacity | Thermal pressure's slope (MPa/K) | α (10⁻⁶/K) |
| --- | --- | --- | --- |
| xx | 1.523 | 2.735 | 34.62 |
| yy | 1.255 | 2.255 | 21.20 |
| zz | 1.301 | 2.337 | 38.23 |
| yz | 0.000 | 0.000 | 0.00 |
| xz | 0.014 | 0.024 | 6.80 |
| xy | 0.000 | 0.000 | 0.00 |

The first three add up to a volume coefficient of 94.1×10⁻⁶/K, and the shears are engineering strains. The tensor's principal values are 21.2, 32.6, 40.3×10⁻⁶/K. Zero-point motion alone swells the static cell by 1.06% in volume. The heat capacity at constant pressure adds T·V·α·C·α, which is 0.1083 k per atom at 300 K.

| T (K) | γ = αBV/Cv | α along a (10⁻⁶/K) | along b | along c | α volume | Volume over the static one (%) | Cp (J/(K mol of atoms)) |
| --- | --- | --- | --- | --- | --- | --- | --- |
| 30 | 2.042 | 6.59 | 1.00 | 12.05 | 19.73 | 1.080 | 3.238 |
| 40 | 1.877 | 10.54 | 3.16 | 16.58 | 30.37 | 1.106 | 5.430 |
| 50 | 1.762 | 14.03 | 5.45 | 20.11 | 39.68 | 1.141 | 7.566 |
| 75 | 1.586 | 20.66 | 10.26 | 26.23 | 57.24 | 1.263 | 12.165 |
| 100 | 1.495 | 25.04 | 13.61 | 30.09 | 68.83 | 1.422 | 15.573 |
| 125 | 1.444 | 27.99 | 15.91 | 32.63 | 76.61 | 1.604 | 18.011 |
| 150 | 1.413 | 30.02 | 17.51 | 34.35 | 81.96 | 1.803 | 19.757 |
| 200 | 1.380 | 32.48 | 19.48 | 36.41 | 88.44 | 2.231 | 21.982 |
| 250 | 1.364 | 33.83 | 20.56 | 37.51 | 91.97 | 2.683 | 23.290 |
| 300 | 1.355 | 34.62 | 21.20 | 38.16 | 94.06 | 3.148 | 24.141 |
| 350 | 1.349 | 35.13 | 21.61 | 38.57 | 95.38 | 3.622 | 24.746 |
| 400 | 1.346 | 35.47 | 21.89 | 38.84 | 96.27 | 4.101 | 25.209 |
| 450 | 1.343 | 35.71 | 22.08 | 39.03 | 96.90 | 4.584 | 25.586 |
| 500 | 1.341 | 35.88 | 22.22 | 39.17 | 97.35 | 5.070 | 25.906 |
| 600 | 1.339 | 36.11 | 22.41 | 39.36 | 97.95 | 6.047 | 26.444 |

Under 30 K the mesh is too coarse for the few modes that count. By 700 K the strain from warming has passed 1.7% in the mean or 3% in one direction, and a theory of first order gives no value.

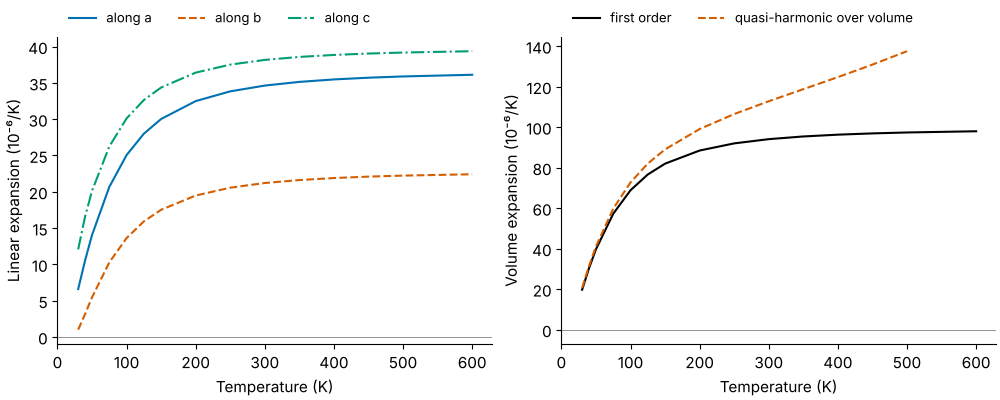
The coefficients of thermal expansion of S2, along the conventional cell's axes to first order (left) and of its volume (right). The first-order curves end before the strain from warming passes 1.7% in the mean or 3% in one direction. The quasi-harmonic curve ends where its least free energy leaves the volumes in the fit, or at 1,000 K.

#### The quasi-harmonic approximation over volume

At each of these volumes the cell's shape and the atoms were relaxed in the static potential, and the phonons were calculated again. Energies are in meV per atom, the static one being measured from the static minimum.

| Change (%) | Volume (Å³/atom) | Static energy | Static pressure (GPa) | Lowest mode (THz) | Mean (THz) | Phonons' free energy at 0 K | 300 K | 600 K | 900 K | In the fit |
| --- | --- | --- | --- | --- | --- | --- | --- | --- | --- | --- |
| −3.5 | 20.736 | 2.27 | 0.997 | 0.26 | 5.446 | 33.78 | −18.66 | −149.39 | −319.71 | yes |
| −2.0 | 21.058 | 0.72 | 0.548 | 0.25 | 5.351 | 33.19 | −20.33 | −152.60 | −324.47 | yes |
| −1.0 | 21.273 | 0.18 | 0.268 | 0.25 | 5.295 | 32.85 | −21.29 | −154.43 | −327.20 | yes |
| 0.0 | 21.488 | 0.00 | 0.000 | 0.25 | 5.235 | 32.48 | −22.39 | −156.54 | −330.34 | yes |
| 1.0 | 21.703 | 0.17 | −0.252 | 0.25 | 5.182 | 32.14 | −23.32 | −158.31 | −332.97 | yes |
| 2.0 | 21.918 | 0.67 | −0.489 | 0.24 | 5.121 | 31.77 | −24.48 | −160.56 | −336.32 | yes |
| 3.5 | 22.240 | 1.99 | −0.824 | 0.24 | 5.031 | 31.21 | −26.22 | −163.91 | −341.31 | yes |
| 5.0 | 22.562 | 3.96 | −1.132 | 0.24 | 4.949 | 30.70 | −27.81 | −166.97 | −345.87 | yes |
| 7.0 | 22.992 | 7.52 | −1.511 | 0.22 | 4.843 | 30.04 | −29.96 | −171.12 | −352.06 | yes |
| 9.5 | 23.529 | 13.31 | −1.935 | 0.34i | 4.716 | 29.26 | −32.49 | −175.95 | −359.19 | no |

Modes that are imaginary or under 0.1 THz are left out of the sums, and take their entropy with them. So the fit uses the longest run of volumes round the static one in which a real lowest mode keeps a third of its frequency, the share that is left out changes by under 0.05%, the cell relaxed, and the results lie on smooth curves.

The static energy is fitted by a third-order Birch–Murnaghan curve, which gives the calculated pressures within 0.01 GPa, and the phonons' free energy by a parabola, which misses it at 300 K by at most 0.120 meV per atom. Their sum F is least at the equilibrium volume. There B = V·∂²F/∂V², α = (∂s/∂V)/B with s the entropy, and Cp = Cv + T·V·B·α².

| T (K) | Volume (Å³/atom) | B (GPa) | α volume (10⁻⁶/K) | The same to first order | Cp (J/(K mol of atoms)) |
| --- | --- | --- | --- | --- | --- |
| 0 | 21.7186 | 25.0 | 0.0 | 0.0 | 0.000 |
| 50 | 21.7367 | 24.8 | 41.1 | 39.7 | 7.726 |
| 75 | 21.7643 | 24.6 | 59.7 | 57.2 | 12.345 |
| 100 | 21.8004 | 24.3 | 72.7 | 68.8 | 15.760 |
| 125 | 21.8427 | 24.0 | 82.0 | 76.6 | 18.200 |
| 150 | 21.8895 | 23.7 | 89.0 | 82.0 | 19.949 |
| 200 | 21.9933 | 23.1 | 99.0 | 88.4 | 22.192 |
| 250 | 22.1067 | 22.4 | 106.5 | 92.0 | 23.540 |
| 300 | 22.2280 | 21.7 | 112.8 | 94.1 | 24.457 |
| 350 | 22.3571 | 21.0 | 118.7 | 95.4 | 25.157 |
| 400 | 22.4936 | 20.3 | 124.7 | 96.3 | 25.747 |
| 450 | 22.6375 | 19.6 | 130.9 | 96.9 | 26.285 |
| 500 | 22.7898 | 18.8 | 137.5 | 97.3 | 26.809 |

By 600 K the least free energy has left the volumes in the fit, and no value is given.

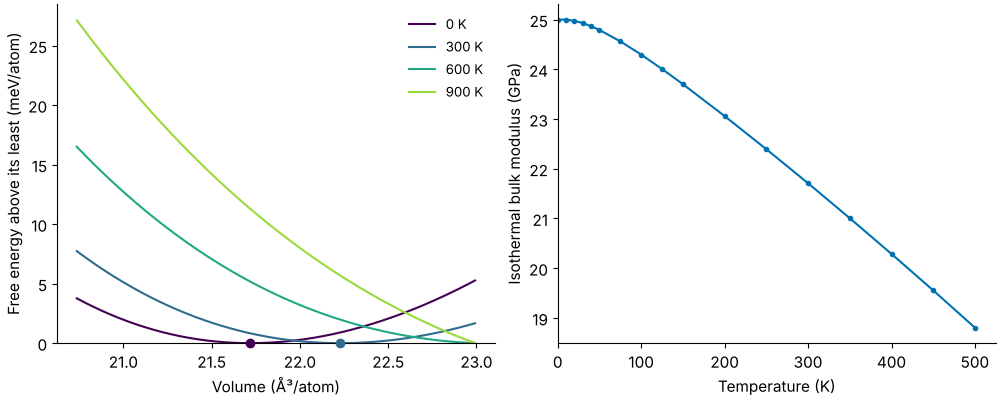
The fitted quasi-harmonic free energy of S2 against volume, each curve measured from its own lowest value, with a dot on each minimum that lies inside the range (left). The bulk modulus is the curvature at the minimum (right).

#### Error bars

The first-order calculation was repeated with a supercell of 98 atoms, a mesh of 8×8×6 and strains of ±1.0%. Its lowest mode is 0.38 THz. At 300 K the two runs give the following.

| Run | α along a (10⁻⁶/K) | along b | along c | α volume | γ = αBV/Cv | Static B (GPa) | Cp (J/(K mol of atoms)) | Entropy (J/(K mol of atoms)) |
| --- | --- | --- | --- | --- | --- | --- | --- | --- |
| Main | 34.62 | 21.20 | 38.16 | 94.06 | 1.35 | 25.87 | 24.14 | 33.94 |
| Repeated | 25.05 | 19.34 | 47.02 | 91.31 | 1.31 | 25.84 | 24.10 | 33.98 |

The fit over volume was repeated without an outer volume.

| Fit | B (GPa) | α volume (10⁻⁶/K) |
| --- | --- | --- |
| All volumes | 21.71 | 112.77 |
| Without the smallest | 21.48 | 114.09 |
| Without the largest | 21.20 | 117.59 |

The potential was tested against r²SCAN+rVV10 in a cell of 28 atoms of S2, at rest and with every atom moved at random by about 0.06 Å along each axis, one way and then the opposite way. The part of the forces that changes sign is harmonic, and the part that keeps its sign is anharmonic.

| Part | DFT's rms force (eV/Å) | The potential's over DFT's, by least squares | Rms miss |
| --- | --- | --- | --- |
| Harmonic | 0.2544 | 0.97 | 4% |
| Anharmonic | 0.0449 | 0.94 | 12% |

Scaling each set of constants to match DFT gives a further row. The expansion goes as the cubic constants over the square of the harmonic ones, γ as their plain ratio, B as the harmonic ones, and the entropy as −1.5R times their logarithm.

| Value | Source | Arithmetic | Change |
| --- | --- | --- | --- |
| Volume expansion, first order (10⁻⁶/K) | supercell, mesh and strain | 91.31 − 94.06 | −2.75 |
| Volume expansion, first order (10⁻⁶/K) | the two theories | 112.77 − 94.06 | 18.71 |
| Volume expansion, first order (10⁻⁶/K) | the potential against DFT | 94.06 × (0.97²/0.94 − 1) | 0.09 |
| Volume expansion, quasi-harmonic over volume (10⁻⁶/K) | the two theories | 94.06 − 112.77 | −18.71 |
| Volume expansion, quasi-harmonic over volume (10⁻⁶/K) | the fit's range | 117.59 − 112.77 | 4.82 |
| Volume expansion, quasi-harmonic over volume (10⁻⁶/K) | the potential against DFT | 112.77 × (0.97²/0.94 − 1) | 0.11 |
| Grüneisen parameter, αBV/Cv | supercell, mesh and strain | 1.31 − 1.35 | −0.04 |
| Grüneisen parameter, αBV/Cv | the two theories | 18.71 × 0.0144, which is BV/Cv in 10⁶ K | 0.27 |
| Grüneisen parameter, αBV/Cv | the potential against DFT | 1.35 × (0.97/0.94 − 1) | 0.04 |
| Cp (J/(K mol of atoms)) | supercell, mesh and strain | 24.10 − 24.14 | −0.04 |
| Cp (J/(K mol of atoms)) | the expansion's bar | 2 × 18.91/94.06 × 0.90, which is Cp − Cv | 0.36 |
| Vibrational entropy (J/(K mol of atoms)) | supercell, mesh and strain | 33.98 − 33.94 | 0.04 |
| Vibrational entropy (J/(K mol of atoms)) | the potential against DFT | 1.5R × ln 0.97 | −0.38 |
| Static bulk modulus (GPa) | supercell, mesh and strain | 25.84 − 25.87 | −0.03 |
| Static bulk modulus (GPa) | the potential against DFT | 25.87 × (1/0.97 − 1) | 0.80 |
| Bulk modulus, quasi-harmonic over volume (GPa) | the fit's range | 21.20 − 21.71 | −0.51 |
| Bulk modulus, quasi-harmonic over volume (GPa) | the potential against DFT | 21.71 × (1/0.97 − 1) | 0.67 |

A value's bar is the root of the sum of the squares of its changes, and at least one in the last place that is printed.

### The polymorph's values

| At 300 K | Value | Error bar | The bar covers |
| --- | --- | --- | --- |
| Volume expansion, first order (10⁻⁶/K) | 94.1 | ±18.9 | supercell, mesh and strain; the two theories; the potential against DFT |
| Volume expansion, quasi-harmonic over volume (10⁻⁶/K) | 112.8 | ±19.3 | the two theories; the fit's range; the potential against DFT |
| Grüneisen parameter, αBV/Cv | 1.35 | ±0.28 | supercell, mesh and strain; the two theories; the potential against DFT |
| Cp (J/(K mol of atoms)) | 24.14 | ±0.36 | supercell, mesh and strain; the expansion's bar |
| Vibrational entropy (J/(K mol of atoms)) | 33.94 | ±0.38 | supercell, mesh and strain; the potential against DFT |
| Static bulk modulus (GPa) | 25.9 | ±0.8 | supercell, mesh and strain; the potential against DFT |
| Bulk modulus, quasi-harmonic over volume (GPa) | 21.7 | ±0.8 | the fit's range; the potential against DFT |
| Cp (J/(g K)) | 0.669 | ±0.010 | supercell, mesh and strain; the expansion's bar |
| Debye temperature of the hot limit, from the mean square frequency (K) | 365 | not calculated | nothing |

The linear expansion of S2 at 300 K, to first order and in 10⁻⁶/K, is:

| Run | Along a | Along b | Along c | Least principal value | Middle | Greatest |
| --- | --- | --- | --- | --- | --- | --- |
| Main | 34.6 | 21.2 | 38.2 | 21.2 | 32.6 | 40.3 |
| Repeated with other settings | 25.0 | 19.3 | 47.0 | 19.3 | 24.0 | 47.9 |

As a test, six supercells were drawn from the harmonic phonons' own distribution of displacements, with zero-point motion. This is the rms force that the harmonic constants miss in them, as a share of the whole, at the first of 100, 300 and 600 K where it passes 40%. A large share need not shift an element's mean frequency much.

| T (K) | All atoms of S2 | O | Na | Sb |
| --- | --- | --- | --- | --- |
| 600 | 47% | 49% | 47% | 46% |

No bar covers anharmonicity beyond the quasi-harmonic level or the functional's error. The test against DFT enters only as overall ratios of the forces in a fixed cell, and strains nothing, so the potential's error can be far over these bars, most of all in the bulk modulus. The two runs' linear values differ by over half of their range, so the anisotropy isn't resolved. In S2 47% of the rms force at 600 K isn't harmonic, so its values at that temperature and above are rough. No separate long-range electric term is added to the phonons, so the splitting of longitudinal from transverse optical modes is missing at Γ and rough near it. Values above room temperature assume that the phase survives.

## Inelastic neutron scattering of polymorph S2

The phonons here are calculated in the learned interatomic potential that was used for the structure search.

A neutron that creates a phonon loses that phonon's energy, so the scattering at each momentum transfer Q maps the spectrum. For one mode of angular frequency ω and eigenvector e, the strength is |Σ b·exp(−Q·U·Q/2)·(Q·e)/√m|²·(n + 1)·ħ/(2ω). Σ runs over the primitive cell's N atoms, b is the natural element's coherent scattering length in pymatgen's table, U the atom's mean square displacement, m its mass and n the mode's occupation. The dynamical matrix is taken at Q with the atoms' positions in its phases, so e already holds the phase factor through which the atoms interfere. S(Q, E) is the sum of the strengths in an energy bin, averaged over the directions of Q, and divided by N and by the bin's width. Modes under 0.1 THz are left out.

### Polymorph S2

The phonons are the learned potential's, from a supercell of 252 atoms. In each of 40 shells of Q, 0.25 1/Å thick, 100 vectors were drawn at random. The table gives S(Q, E) in thousandths of fm² per meV and atom, averaged over ranges of Q in 1/Å. Empty rows are skipped. Below the optical modes the scattering comes from few of the vectors, and is the least sure. Warming fills the low modes, but its thermal factor also weakens every one-phonon line, so the warm spectrum can lie under the cold one at high energies.

| Energy (meV) | 20 K, Q 0 to 2 | 20 K, Q 2 to 4 | 20 K, Q 4 to 6 | 20 K, Q 6 to 8 | 20 K, Q 8 to 10 | 300 K, Q 2 to 10 |
| --- | --- | --- | --- | --- | --- | --- |
| 0.0 to 1.3 | 0.0 | 3.6 | 33.6 | 0.0 | 49.5 | 136.5 |
| 1.3 to 2.6 | 0.2 | 5.5 | 7.7 | 25.7 | 58.5 | 99.0 |
| 2.6 to 3.8 | 0.7 | 8.5 | 9.4 | 32.8 | 31.6 | 74.5 |
| 3.8 to 5.1 | 0.8 | 20.5 | 31.1 | 71.1 | 107.1 | 146.3 |
| 5.1 to 6.4 | 1.7 | 26.6 | 60.2 | 126.8 | 145.2 | 192.7 |
| 6.4 to 7.7 | 2.3 | 29.9 | 72.1 | 130.0 | 181.5 | 189.5 |
| 7.7 to 8.9 | 2.8 | 38.5 | 95.0 | 168.8 | 217.7 | 209.8 |
| 8.9 to 10.2 | 2.8 | 34.0 | 87.4 | 146.9 | 226.8 | 176.4 |
| 10.2 to 11.5 | 3.8 | 37.6 | 90.1 | 150.1 | 243.1 | 169.0 |
| 11.5 to 12.8 | 3.2 | 33.5 | 88.2 | 150.4 | 211.5 | 139.9 |
| 12.8 to 14.1 | 2.4 | 24.0 | 56.1 | 99.6 | 147.0 | 88.2 |
| 14.1 to 15.3 | 2.7 | 27.3 | 64.9 | 116.0 | 165.5 | 96.6 |
| 15.3 to 16.6 | 2.3 | 19.5 | 45.7 | 81.5 | 112.2 | 61.8 |
| 16.6 to 17.9 | 2.6 | 22.7 | 56.8 | 104.2 | 129.7 | 70.6 |
| 17.9 to 19.2 | 1.9 | 17.3 | 42.7 | 74.5 | 97.6 | 50.9 |
| 19.2 to 20.5 | 1.9 | 12.7 | 34.0 | 55.2 | 80.0 | 38.0 |
| 20.5 to 21.7 | 2.8 | 19.2 | 44.0 | 84.4 | 105.6 | 50.9 |
| 21.7 to 23.0 | 1.7 | 11.1 | 29.0 | 44.3 | 67.8 | 29.7 |
| 23.0 to 24.3 | 1.6 | 12.1 | 26.9 | 49.6 | 70.5 | 31.3 |
| 24.3 to 25.6 | 2.6 | 18.9 | 41.8 | 67.8 | 91.5 | 42.0 |
| 25.6 to 26.8 | 2.2 | 13.7 | 31.6 | 54.1 | 85.7 | 33.4 |
| 26.8 to 28.1 | 2.7 | 16.4 | 36.1 | 56.9 | 84.8 | 34.9 |
| 28.1 to 29.4 | 2.3 | 18.6 | 37.9 | 65.1 | 93.6 | 38.2 |
| 29.4 to 30.7 | 0.9 | 7.2 | 14.0 | 27.0 | 41.0 | 16.4 |
| 30.7 to 32.0 | 1.4 | 7.0 | 16.8 | 25.5 | 40.8 | 16.3 |
| 32.0 to 33.2 | 1.4 | 6.7 | 13.7 | 23.2 | 34.4 | 13.9 |
| 33.2 to 34.5 | 0.6 | 3.4 | 7.7 | 9.9 | 18.4 | 7.3 |
| 34.5 to 35.8 | 0.0 | 0.3 | 1.0 | 1.5 | 1.1 | 0.7 |
| 35.8 to 37.1 | 2.2 | 11.9 | 35.2 | 57.2 | 77.2 | 37.2 |
| 37.1 to 38.3 | 0.5 | 2.2 | 6.6 | 12.8 | 17.8 | 7.8 |
| 38.3 to 39.6 | 1.1 | 6.5 | 18.1 | 35.9 | 51.2 | 22.3 |
| 39.6 to 40.9 | 0.9 | 4.5 | 14.9 | 29.7 | 36.8 | 16.8 |
| 40.9 to 42.2 | 1.3 | 5.4 | 17.3 | 30.3 | 46.7 | 19.4 |
| 42.2 to 43.5 | 4.6 | 20.5 | 62.5 | 102.2 | 143.2 | 64.6 |
| 43.5 to 44.7 | 1.8 | 9.6 | 24.4 | 41.1 | 60.6 | 26.5 |
| 44.7 to 46.0 | 2.0 | 9.7 | 27.3 | 47.1 | 68.3 | 28.9 |
| 46.0 to 47.3 | 1.4 | 6.5 | 19.1 | 33.7 | 43.5 | 19.3 |
| 47.3 to 48.6 | 0.5 | 2.9 | 7.6 | 13.1 | 17.8 | 7.9 |
| 48.6 to 49.8 | 0.0 | 0.2 | 0.3 | 2.2 | 1.2 | 0.8 |

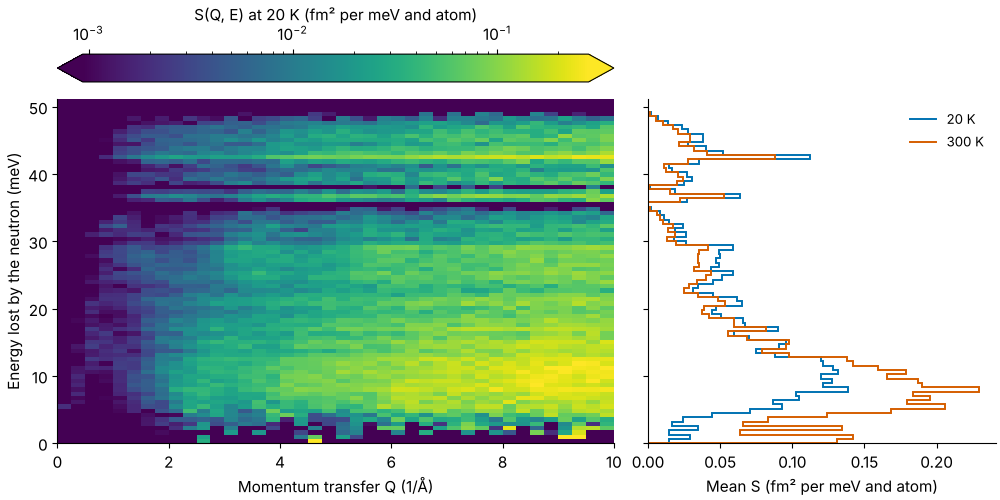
The coherent one-phonon scattering by a powder of S2 at 20 K (left, on a logarithmic scale), and its mean over Q from 2 to 10 1/Å at two temperatures (right). The speckle comes from sampling 100 vectors in each shell of Q.

These are the peaks of the mean spectrum at 20 K. A peak is a bin, 0.64 meV wide, that stands over three combined standard errors above the dip between it and any higher one. The search starts after the first bin that lies wholly above 0.1 THz, and at most the ten highest are listed.

| Energy (meV) | THz | S (fm² per meV and atom) | Standard error of S over ten batches of directions |
| --- | --- | --- | --- |
| 8.0 | 1.93 | 0.1387 | ±0.0039 |
| 15.0 | 3.63 | 0.0959 | ±0.0036 |
| 16.9 | 4.10 | 0.0898 | ±0.0025 |
| 20.8 | 5.02 | 0.0651 | ±0.0033 |
| 25.2 | 6.10 | 0.0586 | ±0.0022 |
| 29.1 | 7.03 | 0.0585 | ±0.0015 |
| 36.7 | 8.89 | 0.0637 | ±0.0017 |
| 39.3 | 9.50 | 0.0308 | ±0.0021 |
| 42.5 | 10.28 | 0.1121 | ±0.0027 |
| 45.1 | 10.89 | 0.0384 | ±0.0022 |

### Limits

As a test, six supercells were drawn from the harmonic phonons' own distribution of displacements, with zero-point motion. This is the rms force that the harmonic constants miss in them, as a share of the whole, at the first of 100, 300 and 600 K where it passes 40%. A large share need not shift an element's mean frequency much.

| T (K) | All atoms of S2 | O | Na | Sb |
| --- | --- | --- | --- | --- |
| 600 | 47% | 49% | 47% | 46% |

The bars cover the sampling alone. Incoherent scattering, absorption, scattering by several phonons and the modes' widths are left out, as is which Q and E an instrument can reach. In S2 47% of the rms force at 600 K isn't harmonic, so its values at that temperature and above are rough. No separate long-range electric term is added to the phonons, so the splitting of longitudinal from transverse optical modes is missing at Γ and rough near it.

## Powder patterns and thermal motion of polymorph S2

DFT here is VASP in r²SCAN+rVV10.

The phonons here are calculated in the learned interatomic potential that was used for the structure search.

A powder pattern is how a laboratory would recognise the phase. The lines' places follow from the cell by Bragg's law, λ = 2d sin θ, and their strengths from the structure factor F = Σ f·exp(−2π² g·U·g)·exp(2πi g·r), summed over the atoms. Here g is the reciprocal vector of length 1/d, r an atom's place, U its tensor of mean square displacements, and f its scattering strength. For X-rays f starts at the atomic number and falls with sin θ/λ, and for neutrons it's a fixed length, which doesn't grow with the atomic number. Both come from standard tables for neutral, natural atoms. The wavelength is set to λ = 1.5406 Å (copper Kα₁) throughout.

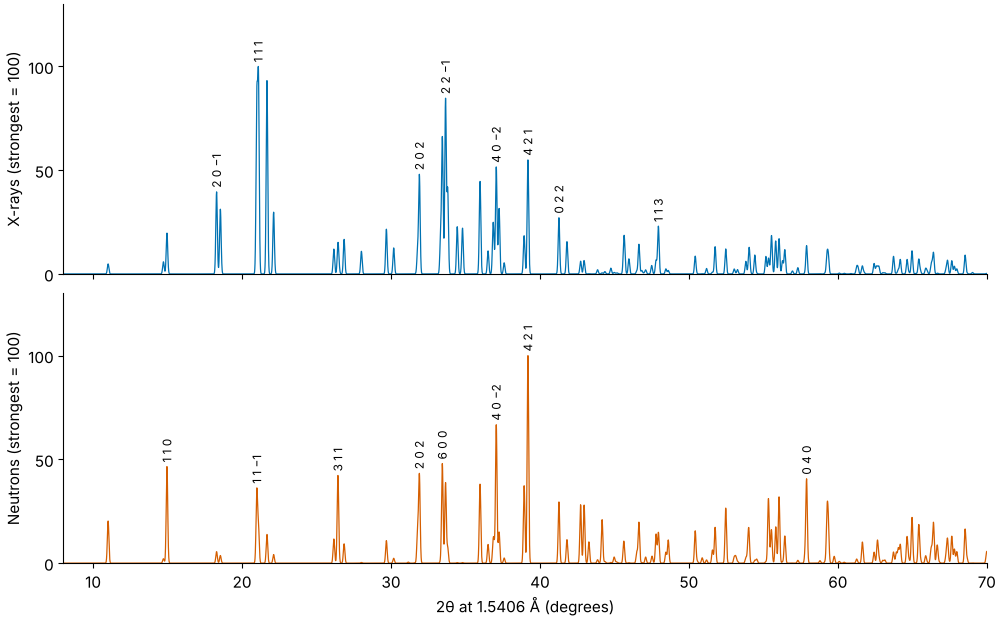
The calculated powder pattern of S2, for X-rays (top) and neutrons (bottom). Lines are given a full width of 0.12°, and some strong peaks are labelled, in the conventional cell of S2, by the reflection that adds the most at their top.

### Polymorph S2

DFT's static cell, in C2/m, has a = 15.880, b = 6.319 and c = 5.940 Å, with α = 90.0°, β = 90.9° and γ = 90.0°. The thermal strain comes from the learned potential's phonons in twelve strained cells. To first order it is the elastic compliance times Σ E·γ/V, where E is a mode's energy with its zero-point part, γ its Grüneisen tensor and V the volume. At 300 K that gives 1.16%, 0.74% and 1.24% along a, b and c. The cell then has a = 16.064, b = 6.365 and c = 6.014 Å, with α = 90.0°, β = 90.8° and γ = 90.0°, which is 3.2% larger in volume. The fractional coordinates are left as DFT's.

#### Thermal motion

An atom of mass m has U = Σ E·e·e*/(m·ω²), averaged over the mesh's wave vectors and summed over the branches, where E is a mode's energy with its zero-point part and e the atom's part of its eigenvector. These come from the learned potential's harmonic phonons, on a mesh of 12×12×8. A finite mesh misses a little of the longest waves' motion. At 300 K the distinct sites have the following, in Å², with B = 8π²U for the mean.

| Element and Wyckoff letter | x | y | z | Least U | Middle | Greatest | Mean U | B |
| --- | --- | --- | --- | --- | --- | --- | --- | --- |
| O i | 0.9307 | 0.5000 | 0.7621 | 0.0114 | 0.0125 | 0.0132 | 0.0124 | 0.98 |
| Na j | 0.6715 | 0.7575 | 0.3138 | 0.0141 | 0.0221 | 0.0465 | 0.0276 | 2.18 |
| Na g | 0.0000 | 0.2672 | 0.0000 | 0.0151 | 0.0154 | 0.0194 | 0.0166 | 1.31 |
| Na h | 0.0000 | 0.2859 | 0.5000 | 0.0147 | 0.0199 | 0.0291 | 0.0212 | 1.68 |
| Na i | 0.6592 | 0.0000 | 0.9063 | 0.0196 | 0.0236 | 0.0423 | 0.0285 | 2.25 |
| Sb i | 0.8485 | 0.0000 | 0.2232 | 0.0115 | 0.0120 | 0.0161 | 0.0132 | 1.04 |

| T (K) | Mean U of O | Mean U of Na | Mean U of Sb |
| --- | --- | --- | --- |
| 0 | 0.0041 | 0.0055 | 0.0019 |
| 100 | 0.0058 | 0.0095 | 0.0047 |
| 200 | 0.0089 | 0.0167 | 0.0089 |
| 300 | 0.0124 | 0.0243 | 0.0132 |
| 400 | 0.0160 | 0.0320 | 0.0175 |
| 600 | 0.0235 | 0.0477 | 0.0262 |
| 900 | 0.0349 | 0.0713 | 0.0393 |

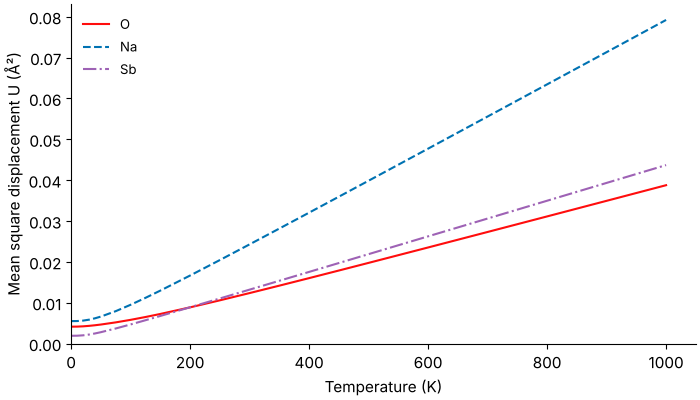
The harmonic mean square displacement along one direction in S2, averaged over directions and over each element's atoms. What remains at 0 K is zero-point motion.

#### The strongest X-ray line, worked through

For 3 1 0, d = 4.0974 Å, so 2θ = 21.67° and sin θ/λ = 0.1220 per Å. Each element's sum is over its atoms in the calculated cell of 14, and holds their phases and thermal factors.

| Element | f (electrons) | Sum, real part | Imaginary part |
| --- | --- | --- | --- |
| O | 6.92 | −0.514 | 0.000 |
| Na | 9.42 | 1.443 | 0.000 |
| Sb | 45.86 | −1.892 | 0.000 |

Adding f times each sum gives |F| = 76.7 electrons. The line's strength is |F|² times the number of equivalent reflections, 4, times the Lorentz and polarisation factor (1 + cos²2θ)/(sin²θ·cos θ) = 53.7. Neutrons have the same form without the factor 1 + cos²2θ.

#### Lines

From 2θ = 3.1° to 70°, 135 distinct reflections reach 1% of the strongest for X-rays or for neutrons. Reflections that overlap are listed apart.

| h k l | d (Å) | 2θ (°) | Equivalents | X-ray F (electrons) | X-ray strength (strongest = 100) | Neutron F (fm) | Neutron strength (strongest = 100) |
| --- | --- | --- | --- | --- | --- | --- | --- |
| 2 0 0 | 8.0313 | 11.01 | 2 | 12.4 | 5.2 | 7.3 | 20.3 |
| 0 0 1 | 6.0133 | 14.72 | 2 | 18.3 | 6.3 | 3.1 | 2.1 |
| 1 1 0 | 5.9177 | 14.96 | 4 | 24.1 | 21.1 | 10.6 | 46.5 |
| 2 0 −1 | 4.8469 | 18.29 | 2 | 59.3 | 42.4 | 6.3 | 5.5 |
| 2 0 1 | 4.7809 | 18.54 | 2 | 53.4 | 33.5 | 5.2 | 3.7 |
| 1 1 −1 | 4.2290 | 20.99 | 4 | 69.2 | 86.8 | 12.7 | 34.5 |
| 1 1 1 | 4.2068 | 21.10 | 4 | 73.6 | 97.2 | 9.0 | 17.0 |
| 3 1 0 | 4.0974 | 21.67 | 4 | 76.7 | 100.0 | 8.3 | 13.8 |
| 4 0 0 | 4.0156 | 22.12 | 2 | 62.6 | 31.9 | 6.5 | 4.1 |
| 3 1 −1 | 3.4034 | 26.16 | 4 | 33.5 | 12.8 | 9.1 | 11.6 |
| 3 1 1 | 3.3690 | 26.43 | 4 | 35.3 | 13.9 | 17.3 | 41.1 |
| 4 0 −1 | 3.3617 | 26.49 | 2 | 27.3 | 4.2 | 5.7 | 2.2 |
| 4 0 1 | 3.3177 | 26.85 | 2 | 57.4 | 17.9 | 11.8 | 9.3 |
| 0 2 0 | 3.1827 | 28.01 | 2 | 48.6 | 11.7 | 2.3 | 0.3 |
| 0 0 2 | 3.0066 | 29.69 | 2 | 72.7 | 23.1 | 14.0 | 10.8 |
| 2 2 0 | 2.9588 | 30.18 | 4 | 39.9 | 13.4 | 4.7 | 2.3 |
| 0 2 1 | 2.8130 | 31.79 | 4 | 39.2 | 11.6 | 13.0 | 16.3 |
| 2 0 2 | 2.8027 | 31.91 | 2 | 116.4 | 50.8 | 29.6 | 42.2 |
| 1 1 −2 | 2.6862 | 33.33 | 4 | 50.9 | 17.7 | 2.8 | 0.7 |
| 6 0 0 | 2.6771 | 33.45 | 2 | 136.8 | 63.3 | 32.9 | 47.7 |
| 1 1 2 | 2.6748 | 33.47 | 4 | 33.5 | 7.6 | 1.6 | 0.2 |
| 2 2 −1 | 2.6604 | 33.66 | 4 | 116.2 | 90.1 | 21.1 | 38.7 |
| 2 2 1 | 2.6493 | 33.81 | 4 | 80.7 | 43.1 | 9.2 | 7.4 |
| 5 1 −1 | 2.6015 | 34.45 | 4 | 62.0 | 24.4 | 1.8 | 0.3 |
| 5 1 1 | 2.5759 | 34.80 | 4 | 61.7 | 23.7 | 1.9 | 0.3 |
| 4 2 0 | 2.4943 | 35.98 | 4 | 91.1 | 47.9 | 22.2 | 38.1 |
| 6 0 −1 | 2.4587 | 36.52 | 2 | 65.3 | 11.9 | 15.5 | 9.0 |
| 3 1 −2 | 2.4368 | 36.86 | 4 | 66.3 | 24.1 | 10.8 | 8.6 |
| 6 0 1 | 2.4328 | 36.92 | 2 | 43.3 | 5.1 | 13.5 | 6.7 |
| 4 0 −2 | 2.4234 | 37.07 | 2 | 142.9 | 55.2 | 42.7 | 66.5 |
| 3 1 2 | 2.4115 | 37.26 | 4 | 79.5 | 33.8 | 14.4 | 14.9 |
| 4 0 2 | 2.3905 | 37.60 | 2 | 46.9 | 5.8 | 8.3 | 2.5 |
| 4 2 −1 | 2.3112 | 38.94 | 4 | 63.9 | 19.8 | 23.6 | 37.3 |
| 4 2 1 | 2.2967 | 39.19 | 4 | 111.1 | 59.0 | 38.9 | 100.0 |
| 0 2 2 | 2.1856 | 41.27 | 4 | 82.6 | 29.1 | 22.1 | 29.5 |
| 7 1 0 | 2.1587 | 41.81 | 4 | 63.6 | 16.7 | 13.9 | 11.3 |
| 2 2 −2 | 2.1145 | 42.73 | 4 | 40.9 | 6.6 | 22.3 | 28.1 |
| 1 3 0 | 2.1035 | 42.96 | 4 | 41.8 | 6.8 | 0.3 | 0.0 |
| 2 2 2 | 2.1034 | 42.97 | 4 | 6.1 | 0.1 | 22.3 | 27.9 |
| 5 1 −2 | 2.0886 | 43.28 | 4 | 5.0 | 0.1 | 13.6 | 10.3 |
| 5 1 2 | 2.0622 | 43.87 | 4 | 24.3 | 2.2 | 5.5 | 1.7 |
| 6 2 0 | 2.0487 | 44.17 | 4 | 12.3 | 0.6 | 19.8 | 20.9 |
| 7 1 −1 | 2.0405 | 44.36 | 4 | 18.4 | 1.2 | 3.8 | 0.8 |
| 7 1 1 | 2.0231 | 44.76 | 4 | 29.0 | 3.0 | 2.6 | 0.3 |
| 6 0 −2 | 2.0137 | 44.98 | 2 | 21.1 | 0.8 | 10.7 | 2.9 |
| 1 3 −1 | 1.9867 | 45.63 | 4 | 57.2 | 11.1 | 13.9 | 9.7 |
| 6 0 2 | 1.9854 | 45.66 | 2 | 47.5 | 3.8 | 5.1 | 0.7 |
| 1 3 1 | 1.9844 | 45.68 | 4 | 47.3 | 7.6 | 3.6 | 0.7 |
| 3 3 0 | 1.9726 | 45.97 | 4 | 48.4 | 7.8 | 2.1 | 0.2 |
| 2 0 −3 | 1.9513 | 46.50 | 2 | 29.6 | 1.4 | 14.7 | 5.2 |
| 6 2 −1 | 1.9458 | 46.64 | 4 | 68.9 | 15.3 | 20.1 | 19.6 |
| 2 0 3 | 1.9383 | 46.83 | 2 | 33.6 | 1.8 | 3.3 | 0.3 |
| 4 2 −2 | 1.9281 | 47.10 | 4 | 25.7 | 2.1 | 7.8 | 2.9 |
| 8 0 −1 | 1.9127 | 47.50 | 2 | 51.5 | 4.1 | 5.9 | 0.8 |
| 4 2 2 | 1.9114 | 47.53 | 4 | 10.2 | 0.3 | 7.5 | 2.7 |
| 1 1 −3 | 1.9015 | 47.79 | 4 | 47.7 | 7.0 | 17.3 | 13.9 |
| 8 0 1 | 1.8963 | 47.93 | 2 | 67.0 | 6.8 | 11.0 | 2.8 |
| 1 1 3 | 1.8955 | 47.96 | 4 | 77.7 | 18.4 | 16.2 | 12.2 |
| 3 3 −1 | 1.8772 | 48.45 | 4 | 29.8 | 2.6 | 10.7 | 5.2 |
| 3 3 1 | 1.8714 | 48.61 | 4 | 24.7 | 1.8 | 15.7 | 11.1 |
| 3 1 −3 | 1.8083 | 50.42 | 4 | 58.3 | 9.2 | 19.1 | 15.5 |
| 3 1 3 | 1.7928 | 50.89 | 4 | 6.2 | 0.1 | 7.8 | 2.6 |
| 4 0 3 | 1.7833 | 51.18 | 2 | 46.5 | 2.8 | 8.6 | 1.6 |
| 5 3 0 | 1.7705 | 51.58 | 4 | 19.1 | 0.9 | 12.4 | 6.3 |
| 7 1 −2 | 1.7648 | 51.76 | 4 | 74.2 | 14.1 | 20.6 | 17.2 |
| 7 1 2 | 1.7425 | 52.47 | 4 | 72.3 | 12.9 | 25.8 | 26.5 |
| 1 3 −2 | 1.7251 | 53.04 | 4 | 32.4 | 2.5 | 8.3 | 2.7 |
| 1 3 2 | 1.7221 | 53.14 | 4 | 7.9 | 0.1 | 9.0 | 3.2 |
| 9 1 0 | 1.7185 | 53.26 | 4 | 30.6 | 2.2 | 4.6 | 0.8 |
| 5 3 −1 | 1.7020 | 53.82 | 4 | 43.6 | 4.4 | 6.4 | 1.6 |
| 6 2 −2 | 1.7017 | 53.83 | 4 | 30.0 | 2.1 | 5.4 | 1.1 |
| 8 2 0 | 1.6981 | 53.95 | 4 | 0.5 | 0.0 | 11.7 | 5.2 |
| 0 2 3 | 1.6961 | 54.02 | 4 | 57.0 | 7.5 | 19.8 | 14.9 |
| 5 3 1 | 1.6948 | 54.07 | 4 | 57.5 | 7.6 | 0.8 | 0.0 |
| 6 2 2 | 1.6845 | 54.42 | 4 | 65.5 | 9.8 | 6.1 | 1.4 |
| 8 0 −2 | 1.6809 | 54.55 | 2 | 16.9 | 0.3 | 10.1 | 1.9 |
| 2 2 −3 | 1.6636 | 55.17 | 4 | 64.0 | 9.0 | 4.4 | 0.7 |
| 8 0 2 | 1.6588 | 55.34 | 2 | 68.3 | 5.1 | 40.4 | 29.8 |
| 9 1 −1 | 1.6583 | 55.36 | 4 | 37.5 | 3.1 | 5.8 | 1.2 |
| 2 2 3 | 1.6555 | 55.46 | 4 | 24.2 | 1.3 | 7.0 | 1.8 |
| 3 3 −2 | 1.6533 | 55.54 | 4 | 72.2 | 11.3 | 19.5 | 13.8 |
| 5 1 −3 | 1.6529 | 55.56 | 4 | 62.2 | 8.4 | 7.1 | 1.8 |
| 9 1 1 | 1.6463 | 55.79 | 4 | 41.2 | 3.7 | 2.4 | 0.2 |
| 3 3 2 | 1.6453 | 55.83 | 4 | 81.1 | 14.1 | 21.9 | 17.3 |
| 8 2 −1 | 1.6394 | 56.05 | 4 | 92.5 | 18.2 | 29.8 | 31.9 |
| 5 1 3 | 1.6332 | 56.28 | 4 | 56.6 | 6.8 | 4.0 | 0.6 |
| 8 2 1 | 1.6291 | 56.44 | 4 | 77.3 | 12.5 | 19.2 | 13.1 |
| 6 0 −3 | 1.6156 | 56.95 | 2 | 38.8 | 1.5 | 1.7 | 0.0 |
| 10 0 0 | 1.6063 | 57.31 | 2 | 56.5 | 3.2 | 8.8 | 1.4 |
| 6 0 3 | 1.5936 | 57.81 | 2 | 25.8 | 0.7 | 17.0 | 5.0 |
| 0 4 0 | 1.5914 | 57.90 | 2 | 121.0 | 14.5 | 48.2 | 39.6 |
| 4 2 −3 | 1.5692 | 58.80 | 4 | 6.8 | 0.1 | 6.0 | 1.2 |
| 7 3 0 | 1.5579 | 59.27 | 4 | 67.5 | 8.6 | 21.3 | 14.9 |
| 10 0 −1 | 1.5574 | 59.29 | 2 | 33.2 | 1.0 | 23.0 | 8.7 |
| 4 2 3 | 1.5557 | 59.36 | 4 | 69.4 | 9.0 | 23.1 | 17.5 |
| 10 0 1 | 1.5464 | 59.75 | 2 | 3.4 | 0.0 | 14.2 | 3.3 |
| 2 4 −1 | 1.5119 | 61.26 | 4 | 40.8 | 2.9 | 6.6 | 1.4 |
| 2 4 1 | 1.5099 | 61.35 | 4 | 42.7 | 3.2 | 2.2 | 0.1 |
| 0 0 4 | 1.5033 | 61.65 | 2 | 66.7 | 3.8 | 25.5 | 10.1 |
| 8 2 −2 | 1.4863 | 62.43 | 4 | 56.7 | 5.4 | 13.2 | 5.3 |
| 9 1 2 | 1.4832 | 62.58 | 4 | 42.8 | 3.0 | 1.8 | 0.1 |
| 2 0 −4 | 1.4815 | 62.66 | 2 | 56.0 | 2.6 | 26.6 | 10.7 |
| 4 4 0 | 1.4794 | 62.76 | 4 | 46.7 | 3.6 | 8.5 | 2.2 |
| 2 0 4 | 1.4739 | 63.02 | 2 | 28.0 | 0.6 | 9.5 | 1.4 |
| 8 2 2 | 1.4710 | 63.15 | 4 | 19.5 | 0.6 | 7.1 | 1.5 |
| 7 1 3 | 1.4591 | 63.73 | 4 | 49.8 | 4.0 | 12.5 | 4.6 |
| 1 1 −4 | 1.4589 | 63.74 | 4 | 57.0 | 5.2 | 5.1 | 0.8 |
| 1 1 4 | 1.4552 | 63.92 | 4 | 13.8 | 0.3 | 13.2 | 5.2 |
| 1 3 −3 | 1.4525 | 64.06 | 4 | 37.7 | 2.3 | 15.6 | 7.1 |
| 1 3 3 | 1.4498 | 64.19 | 4 | 68.9 | 7.5 | 17.4 | 8.9 |
| 6 2 −3 | 1.4406 | 64.65 | 4 | 69.3 | 7.4 | 21.0 | 12.7 |
| 4 4 −1 | 1.4383 | 64.76 | 4 | 23.2 | 0.8 | 8.3 | 2.0 |
| 4 4 1 | 1.4348 | 64.94 | 4 | 36.7 | 2.1 | 9.9 | 2.8 |
| 10 2 0 | 1.4340 | 64.98 | 4 | 82.7 | 10.5 | 26.4 | 20.0 |
| 10 0 −2 | 1.4252 | 65.43 | 2 | 97.3 | 7.2 | 34.8 | 17.2 |
| 6 2 3 | 1.4250 | 65.44 | 4 | 15.5 | 0.4 | 6.2 | 1.1 |
| 11 1 0 | 1.4233 | 65.53 | 4 | 34.1 | 1.7 | 8.3 | 2.0 |
| 3 1 −4 | 1.4163 | 65.89 | 4 | 42.6 | 2.7 | 11.1 | 3.5 |
| 4 0 −4 | 1.4145 | 65.99 | 2 | 45.0 | 1.5 | 5.5 | 0.4 |
| 3 3 −3 | 1.4097 | 66.25 | 4 | 40.3 | 2.4 | 13.2 | 4.9 |
| 8 0 3 | 1.4085 | 66.31 | 2 | 52.6 | 2.0 | 9.0 | 1.1 |
| 10 0 2 | 1.4084 | 66.31 | 2 | 57.0 | 2.4 | 15.2 | 3.2 |
| 0 4 2 | 1.4065 | 66.42 | 4 | 54.2 | 4.3 | 15.6 | 6.8 |
| 3 1 4 | 1.4064 | 66.42 | 4 | 66.4 | 6.5 | 21.1 | 12.4 |
| 3 3 3 | 1.4023 | 66.64 | 4 | 1.8 | 0.0 | 12.2 | 4.1 |
| 4 0 4 | 1.4013 | 66.69 | 2 | 23.2 | 0.4 | 20.2 | 5.7 |
| 10 2 1 | 1.3909 | 67.26 | 4 | 38.2 | 2.1 | 10.6 | 3.1 |
| 11 1 −1 | 1.3893 | 67.34 | 4 | 47.0 | 3.1 | 15.8 | 6.8 |
| 7 3 −2 | 1.3887 | 67.38 | 4 | 53.6 | 4.1 | 14.1 | 5.4 |
| 2 4 2 | 1.3838 | 67.65 | 4 | 69.8 | 6.8 | 21.9 | 13.0 |
| 11 1 1 | 1.3807 | 67.82 | 4 | 53.2 | 4.0 | 15.8 | 6.8 |
| 7 3 2 | 1.3778 | 67.99 | 4 | 43.4 | 2.6 | 14.3 | 5.5 |
| 6 4 0 | 1.3679 | 68.54 | 4 | 84.3 | 9.7 | 24.7 | 16.3 |
| 9 3 0 | 1.3658 | 68.66 | 4 | 18.4 | 0.5 | 9.8 | 2.5 |
| 2 2 −4 | 1.3431 | 69.99 | 4 | 14.6 | 0.3 | 14.7 | 5.6 |

### Limits

As a test, six supercells were drawn from the harmonic phonons' own distribution of displacements, with zero-point motion. This is the rms force that the harmonic constants miss in them, as a share of the whole, at the first of 100, 300 and 600 K where it passes 40%. A large share need not shift an element's mean frequency much.

| T (K) | All atoms of S2 | O | Na | Sb |
| --- | --- | --- | --- | --- |
| 600 | 47% | 49% | 47% | 46% |

Texture, absorption, anomalous scattering and diffuse scattering are left out. In S2 47% of the rms force at 600 K isn't harmonic, so its values at that temperature and above are rough. No separate long-range electric term is added to the phonons, so the splitting of longitudinal from transverse optical modes is missing at Γ and rough near it.

## Local structure and the atoms' vibrations of polymorph S2

The phonons here are calculated in the learned interatomic potential that was used for the structure search.

Total scattering and X-ray absorption fine structure see distances between atoms, blurred by vibration. Neighbours tend to move together, so the blur is less than their separate motions would give. For two atoms joined by the unit vector d, the mean square relative displacement is σ² = d·U₁·d + d·U₂·d − 2⟨(d·u₁)(d·u₂)⟩, where U is an atom's own mean square displacement and the last term is summed over all the phonons with their phases.

### Polymorph S2

The phonons are the learned potential's, from a supercell of 252 atoms and a mesh of 12×12×8 wave vectors. Distances are those of its static structure, with no thermal expansion.

#### Near contacts

Each row is a set of contacts that symmetry makes equal, in the first shell of its two elements. Two elements are listed if their shortest distance is within 1.25 times the larger of their nearest-neighbour distances. A shell ends at the widest gap in their distances that begins within 1.35 times the shortest. σ² is in Å². The last column is the share of the two atoms' separate motion at 300 K that their moving together removes.

| Pair | Length (Å) | In the primitive cell | σ² at 20 K | σ² at 100 K | σ² at 200 K | σ² at 300 K | σ² at 450 K | σ² at 600 K | Correlation |
| --- | --- | --- | --- | --- | --- | --- | --- | --- | --- |
| Na–O | 2.273 | 4 | 0.0058 | 0.0062 | 0.0079 | 0.0103 | 0.0143 | 0.0186 | 61% |
| Na–O | 2.313 | 4 | 0.0063 | 0.0068 | 0.0089 | 0.0118 | 0.0165 | 0.0215 | 57% |
| Na–O | 2.353 | 4 | 0.0069 | 0.0078 | 0.0108 | 0.0146 | 0.0208 | 0.0271 | 50% |
| Na–O | 2.448 | 2 | 0.0087 | 0.0107 | 0.0162 | 0.0226 | 0.0328 | 0.0432 | 30% |
| Na–Na | 2.705 | 1 | 0.0067 | 0.0074 | 0.0104 | 0.0143 | 0.0205 | 0.0268 | 64% |
| Na–Na | 2.871 | 4 | 0.0076 | 0.0091 | 0.0136 | 0.0191 | 0.0277 | 0.0364 | 61% |
| Na–Na | 2.929 | 1 | 0.0070 | 0.0084 | 0.0124 | 0.0172 | 0.0249 | 0.0327 | 44% |
| Na–Na | 2.965 | 4 | 0.0073 | 0.0087 | 0.0129 | 0.0180 | 0.0260 | 0.0342 | 56% |
| Na–Na | 2.968 | 4 | 0.0072 | 0.0085 | 0.0127 | 0.0177 | 0.0256 | 0.0336 | 49% |
| Na–Na | 3.008 | 4 | 0.0084 | 0.0109 | 0.0172 | 0.0245 | 0.0357 | 0.0472 | 48% |
| Na–Na | 3.057 | 2 | 0.0079 | 0.0099 | 0.0154 | 0.0217 | 0.0316 | 0.0417 | 58% |
| Na–Sb | 3.199 | 4 | 0.0060 | 0.0090 | 0.0152 | 0.0220 | 0.0324 | 0.0429 | 41% |
| Na–Sb | 3.261 | 4 | 0.0059 | 0.0084 | 0.0141 | 0.0203 | 0.0298 | 0.0395 | 33% |
| Na–Sb | 3.264 | 4 | 0.0065 | 0.0096 | 0.0163 | 0.0237 | 0.0349 | 0.0463 | 34% |
| Na–Sb | 3.274 | 4 | 0.0065 | 0.0098 | 0.0168 | 0.0243 | 0.0359 | 0.0475 | 32% |
| Na–Sb | 3.433 | 4 | 0.0078 | 0.0135 | 0.0241 | 0.0354 | 0.0525 | 0.0697 | 12% |
| Na–Sb | 3.537 | 2 | 0.0098 | 0.0190 | 0.0351 | 0.0518 | 0.0771 | 0.1025 | 9% |
| Na–Sb | 3.610 | 4 | 0.0103 | 0.0216 | 0.0403 | 0.0596 | 0.0888 | 0.1182 | 2% |

Where a shell is narrow, a measurement sees its thermal σ² and the static variance of its lengths added together. By kind, and split at any gap of over 0.2 Å, these are:

| Pair | Contacts in the primitive cell | Mean length (Å) | Static variance (Å²) | Thermal σ² at 20 K (Å²) | At 300 K | Range of lengths (Å) | Range of σ² at 300 K |
| --- | --- | --- | --- | --- | --- | --- | --- |
| Na–O | 14 | 2.332 | 0.0031 | 0.0067 | 0.0137 | 2.273 to 2.448 | 0.0103 to 0.0226 |
| Na–Na | 20 | 2.950 | 0.0062 | 0.0076 | 0.0196 | 2.705 to 3.057 | 0.0143 to 0.0245 |
| Na–Sb | 26 | 3.355 | 0.0209 | 0.0074 | 0.0325 | 3.199 to 3.610 | 0.0203 to 0.0596 |

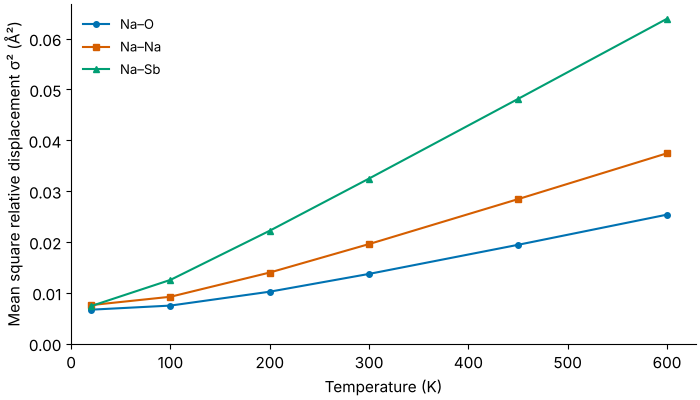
The mean σ² of each kind of near contact in S2. A stiff bond has a small value that rises slowly.

#### Pair distribution

Every pair within 13.5 Å adds a Gaussian of variance σ² at its distance. With ρᵢⱼ(r) the pairs of two elements per Å and per atom, each counted from both of its atoms, ρ the atoms per Å³ and w an element's weight, G(r) = Σ wᵢ·wⱼ·ρᵢⱼ(r)/(⟨w⟩²·r) − 4πr·ρ. Here ρ = 1/21.488. For X-rays w is taken as the atomic number, and for neutrons it is the natural element's scattering length in pymatgen's table. At 300 K, in 1/Å²:

| r (Å) | X-rays | neutrons |
| --- | --- | --- |
| 1.20 | −0.70 | −0.70 |
| 1.30 | −0.76 | −0.76 |
| 1.40 | −0.82 | −0.82 |
| 1.50 | −0.88 | −0.88 |
| 1.60 | −0.94 | −0.94 |
| 1.70 | −0.99 | −0.99 |
| 1.80 | −1.05 | −1.05 |
| 1.90 | −1.11 | −1.11 |
| 2.00 | −1.15 | −1.09 |
| 2.10 | −1.06 | −0.61 |
| 2.20 | −0.68 | 0.86 |
| 2.30 | −0.42 | 1.97 |
| 2.40 | −0.70 | 1.08 |
| 2.50 | −1.13 | −0.33 |
| 2.60 | −1.30 | −0.97 |
| 2.70 | −1.19 | −0.91 |
| 2.80 | −0.84 | −0.41 |
| 2.90 | −0.25 | 0.27 |
| 3.00 | 0.61 | 0.77 |
| 3.10 | 1.92 | 1.19 |
| 3.20 | 3.23 | 1.66 |
| 3.30 | 3.43 | 1.71 |
| 3.40 | 2.35 | 1.14 |
| 3.50 | 0.97 | 0.42 |
| 3.60 | −0.04 | −0.17 |
| 3.70 | −0.71 | −0.61 |
| 3.80 | −1.16 | −0.87 |
| 3.90 | −1.46 | −1.06 |
| 4.00 | −1.66 | −1.25 |
| 4.10 | −1.76 | −1.34 |
| 4.20 | −1.67 | −1.22 |
| 4.30 | −1.30 | −0.75 |
| 4.40 | −0.86 | −0.14 |
| 4.50 | −0.68 | 0.19 |
| 4.60 | −0.67 | 0.33 |
| 4.70 | −0.73 | 0.36 |
| 4.80 | −1.04 | 0.02 |
| 4.90 | −1.29 | −0.46 |
| 5.00 | −0.91 | −0.55 |
| 5.10 | 0.12 | −0.11 |
| 5.20 | 1.24 | 0.57 |
| 5.30 | 2.11 | 1.12 |
| 5.40 | 2.89 | 1.37 |
| 5.50 | 3.42 | 1.26 |
| 5.60 | 3.04 | 0.82 |
| 5.70 | 2.05 | 0.31 |
| 5.80 | 1.48 | 0.06 |
| 5.90 | 1.32 | 0.01 |
| 6.00 | 0.91 | −0.16 |
| 6.10 | 0.29 | −0.47 |
| 6.20 | −0.05 | −0.64 |
| 6.30 | −0.18 | −0.67 |
| 6.40 | −0.67 | −0.74 |
| 6.50 | −1.36 | −0.75 |
| 6.60 | −1.70 | −0.54 |
| 6.70 | −1.67 | −0.31 |
| 6.80 | −1.48 | −0.27 |
| 6.90 | −1.17 | −0.30 |
| 7.00 | −0.83 | −0.11 |
| 7.10 | −0.56 | 0.36 |
| 7.20 | −0.38 | 0.84 |
| 7.30 | −0.27 | 1.02 |
| 7.40 | −0.21 | 0.90 |
| 7.50 | −0.22 | 0.64 |
| 7.60 | −0.37 | 0.28 |
| 7.70 | −0.73 | −0.18 |
| 7.80 | −1.21 | −0.64 |
| 7.90 | −1.61 | −0.93 |
| 8.00 | −1.76 | −1.04 |

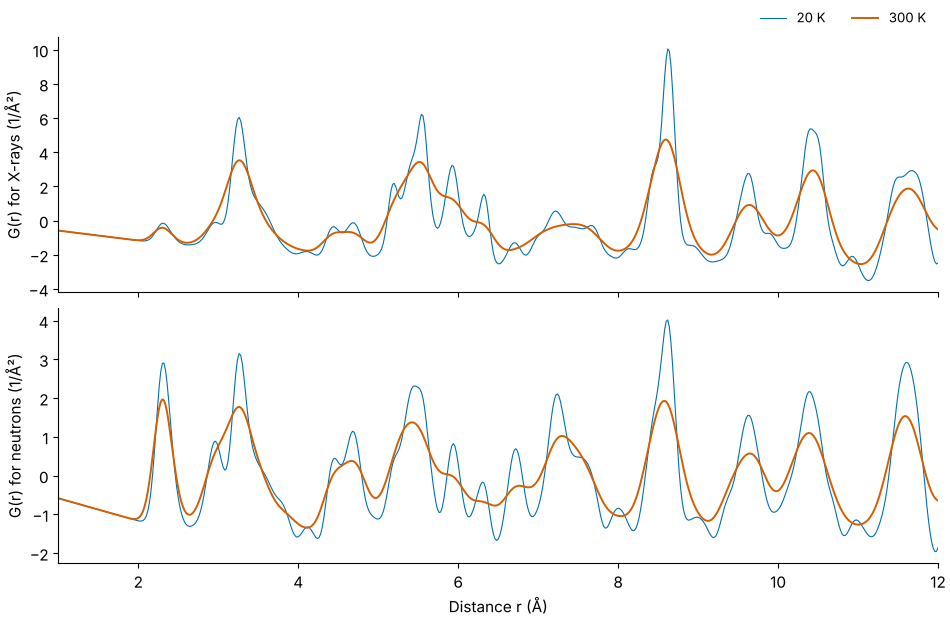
The reduced pair distribution function of S2 at 20 and 300 K, weighted for X-rays and for neutrons. The peaks' widths come from harmonic vibration alone, with no instrument's blur.

#### Kinetic energies and isotopes

An atom's kinetic energy K is half of its share of every mode's energy, and its mean force constant is its mass times its mean square angular frequency. K exceeds the classical 3kT/2 by an amount that, when hot, goes as the force constant over the mass, so among one element's sites the stiffest draws the heavy isotopes most. Modes too soft to count elsewhere are given their classical energy here. For a nominal isotope one unit heavier than the element's mean mass m, whether or not it has one, ln β = (K/kT − 3/2)/(m + 1), to first order in the mass. For the first site below at 300 K that is (45.927/25.852 − 1.5)/(16.00 + 1) = 16.27×10⁻³. Between two phases at equilibrium the difference of their 1000 ln β is the vibrational part of the fractionation, per thousand. In the heaviest elements the nucleus's size matters more.

| Element | Atoms | Nearest neighbour (Å) | K at 20 K (meV) | K at 300 K | K at 600 K | Force constant (N/m) | 1000 ln β at 300 K | At 600 K |
| --- | --- | --- | --- | --- | --- | --- | --- | --- |
| O | 2 | 2.273 | 28.500 | 45.927 | 81.245 | 95 | 16.27 | 4.20 |
| Na | 4 | 2.273 | 15.265 | 41.110 | 78.740 | 43 | 3.76 | 0.95 |
| Na | 2 | 2.313 | 17.796 | 41.741 | 79.061 | 55 | 4.78 | 1.21 |
| Na | 2 | 2.353 | 15.995 | 41.279 | 78.825 | 46 | 4.03 | 1.02 |
| Na | 2 | 2.448 | 13.360 | 40.521 | 78.437 | 32 | 2.81 | 0.71 |
| Sb | 2 | 3.199 | 7.709 | 39.336 | 77.836 | 54 | 0.18 | 0.04 |

### Limits

As a test, six supercells were drawn from the harmonic phonons' own distribution of displacements, with zero-point motion. This is the rms force that the harmonic constants miss in them, as a share of the whole, at the first of 100, 300 and 600 K where it passes 40%. A large share need not shift an element's mean frequency much.

| T (K) | All atoms of S2 | O | Na | Sb |
| --- | --- | --- | --- | --- |
| 600 | 47% | 49% | 47% | 46% |

The motion is harmonic, so the peaks are symmetric. These values have no error bar of their own. In S2 47% of the rms force at 600 K isn't harmonic, so its values at that temperature and above are rough. No separate long-range electric term is added to the phonons, so the splitting of longitudinal from transverse optical modes is missing at Γ and rough near it. The list of Na–Na contacts stops at a gap after 3.057 Å. The next, at 3.278 Å, is still a close one, so the count doesn't give the coordination number.

## Optical properties of Na5SbO in polymorph S2

It is one ordered structure, in space group C2/m.

#### Set-up

The cell has 14 atoms, and these vectors in Å, which fix the axes x, y and z and all fractional coordinates: a₁ = (0.0797, 0.0000, -5.9395); a₂ = (0.0000, -6.3188, 0.0000); a₃ = (-7.9397, 3.1594, 0.0250). The ground state is that of r²SCAN+rVV10 in VASP, at 600 eV on a 4×4×3 mesh, with 112 valence electrons.

```
       N       E                     dE             d eps       ncg     rms          rms(c)
DAV:   1    -0.107975683873E+03   -0.10798E+03   -0.30991E+00  5648   0.150E+01    0.160E+00
DAV:   2    -0.107883361191E+03    0.92323E-01   -0.25812E-01  6392   0.687E+00    0.578E-01
DAV:   3    -0.107878580191E+03    0.47810E-02   -0.86460E-02  6048   0.193E+00    0.458E-01
DAV:   4    -0.107884351297E+03   -0.57711E-02   -0.67172E-02  6280   0.247E+00    0.585E-01
DAV:   5    -0.107874485754E+03    0.98655E-02   -0.29503E-02  5808   0.136E+00    0.644E-02
DAV:   6    -0.107874753704E+03   -0.26795E-03   -0.67031E-03  6592   0.446E-01    0.101E-01
DAV:   7    -0.107874395396E+03    0.35831E-03   -0.65626E-04  4896   0.191E-01    0.265E-02
DAV:   8    -0.107874327688E+03    0.67708E-04   -0.19127E-04  4744   0.110E-01    0.745E-03
DAV:   9    -0.107874299526E+03    0.28163E-04   -0.17690E-05  3040   0.372E-02    0.831E-03
DAV:  10    -0.107874280238E+03    0.19288E-04   -0.20073E-06  2320   0.285E-02    0.311E-03
DAV:  11    -0.107874271699E+03    0.85381E-05   -0.11699E-06  2288   0.287E-02    0.142E-03
DAV:  12    -0.107874268955E+03    0.27442E-05   -0.96334E-07  2288   0.251E-02
   1 F= -.10787427E+03 E0= -.10787427E+03  d E =-.939287E-21
```

Its density was then held while many empty bands were found on other meshes. ε₂ is the sum of the squared dipoles of all the vertical transitions at each energy, integrated by tetrahedra, and ε₁ follows from it by the Kramers–Kronig relation. This treats electrons and holes as independent, so it has no excitons, no local fields and no transitions that need a phonon. These are the optical run's main settings.

```
ENCUT = 600
NBANDS = 153
ISMEAR = -5
SIGMA = 0.03
METAGGA = R2SCAN
LUSE_VDW = True
BPARAM = 11.95
CPARAM = 0.0093
ICHARG = 11
LOPTICS = True
OMEGAMAX = 120
NEDOS = 12001
CSHIFT = 1e-06
```

#### Convergence

On the 5×5×4 mesh VASP's real part begins with the static tensor:

```
  frequency dependent      REAL DIELECTRIC FUNCTION (independent particle, no local field effects) density-density
     E(ev)        X           Y           Z          XY          YZ          ZX
    0.000000    6.031211    5.850716    6.517191    0.000000    0.000000    0.098362
```

On the 7×7×5 mesh VASP's real part begins with the static tensor:

```
  frequency dependent      REAL DIELECTRIC FUNCTION (independent particle, no local field effects) density-density
     E(ev)        X           Y           Z          XY          YZ          ZX
    0.000000    6.026695    5.855733    6.493215    0.000000    0.000000    0.098458
```

| Mesh | Distinct points | Bands | Complete to (eV) | Least direct gap (eV) | ε₁(0) along x | Along y | Along z | Mean |
| --- | --- | --- | --- | --- | --- | --- | --- | --- |
| 5×5×4 | 51 | 160 | 25.95 | 1.331 | 6.031 | 5.851 | 6.517 | 6.133 |
| 7×7×5 | 123 | 160 | 26.01 | 1.331 | 6.027 | 5.856 | 6.493 | 6.125 |

A run is complete up to its top band's lowest level, measured from the valence top. VASP rounds the number of bands up to suit its processors, so two meshes can have unlike numbers. The finer mesh is the one used from here on. As a check, the static limit was also summed directly from the dipoles at the mesh's points, as ε = 1 + (8π e²/V) Σ w r²/ΔE, where r² is the squared dipole as a mean over x, y and z, with e² = 14.400 eV Å, V = 297.97 Å³ and w each point's weight with its spins. That gives 6.195, against 6.125 from VASP. Up to 23 eV, where both runs are complete, this sum is 6.220 on the coarser mesh and 6.141 on the finer. The table shows how this sum and the oscillator strengths build up with the transitions' energy.

| Up to (eV) | ε₁(0) so far | Electrons' worth of strength |
| --- | --- | --- |
| 2 | 1.274 | 0.17 |
| 3 | 2.396 | 1.85 |
| 4 | 4.141 | 6.31 |
| 5 | 5.015 | 10.08 |
| 6 | 5.526 | 13.32 |
| 7 | 5.730 | 15.17 |
| 8 | 5.870 | 16.86 |
| 9 | 5.941 | 17.96 |
| 10 | 5.989 | 18.88 |
| 12 | 6.048 | 20.41 |
| 14 | 6.081 | 21.61 |
| 16 | 6.101 | 22.59 |
| 18 | 6.116 | 23.53 |
| 20 | 6.128 | 24.46 |
| 22 | 6.138 | 25.34 |
| 24 | 6.143 | 26.02 |
| 26 | 6.149 | 26.72 |
| 28 | 6.154 | 27.52 |
| 30 | 6.157 | 28.08 |
| all | 6.195 | 42.67 |

A complete set of bands would give about the cell's 112 electrons, so 69 are missing, all in transitions above 26.01 eV. One electron's strength at the energy ΔE adds (4π e² ħ²/mV)/ΔE² = 4.63 eV²/ΔE² to the static permittivity. So the permittivity here is too low, by at most 69 × 4.63/26.01² = 0.47, and by less as far as those transitions lie higher.

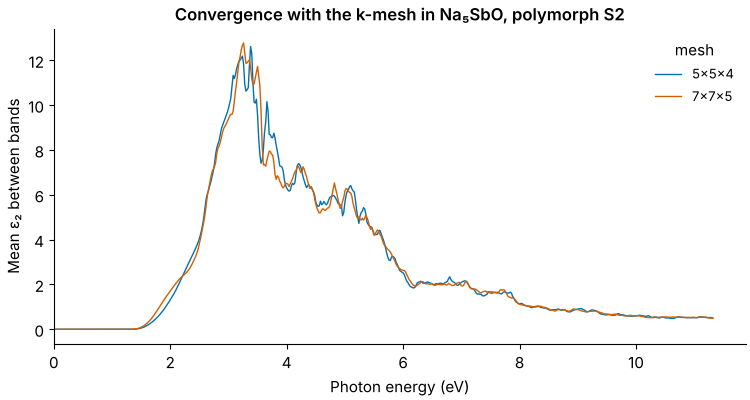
The mean ε₂ of transitions between bands on each k-mesh, as calculated, with no shift and no further smoothing.

#### The gap

The band edges were sought on the finer mesh and in a further run at the held density, at Γ and at the band edges' own points. These are VASP's levels in eV round the gap, where the edges and the least direct gap lie.

```
 k-point     1 :       0.0000    0.0000    0.0000
  band No.  band energies     occupation
     55       1.1829      2.00000
     56       1.2971      2.00000
     57       2.6277      0.00000
     58       3.3553      0.00000
```

So r²SCAN+rVV10 has the valence top at Γ and the conduction bottom at Γ, and its gap is 2.6277 − 1.2971 = 1.331 eV. The least direct gap is 1.331 eV, at Γ.

A semilocal functional tends to make gaps too narrow, so the levels were calculated again in the hybrid HSE06. A gap needs fewer k-points than a spectrum does. It was run at 500 eV on a 3×3×2 mesh, with the band edges' own points added at no weight where the mesh lacks them. r²SCAN was run first with the same settings and no rVV10, to give the starting orbitals and a gap to compare with.

```
 k-point     1 :       0.0000    0.0000    0.0000
  band No.  band energies     occupation
     55       1.2106      2.00000
     56       1.3249      2.00000
     57       2.6856      0.00000
     58       3.4118      0.00000
```

Its gap is 2.6856 − 1.3249 = 1.361 eV, and its least direct gap among these few points 1.361 eV. The hybrid then took these settings and cycles.

```
ENCUT = 500
NBANDS = 64
GGA = PE
LHFCALC = True
HFSCREEN = 0.20787
PRECFOCK = Fast
```

```
       N       E                     dE             d eps       ncg     rms          rms(c)
DAV:   1    -0.491161731081E+02   -0.49116E+02   -0.11747E+00  1784   0.864E+00    0.435E-01
DAV:   2    -0.491354866436E+02   -0.19314E-01   -0.16647E-01  2232   0.334E+00    0.349E-01
DAV:   3    -0.491346316414E+02    0.85500E-03   -0.32328E-03  1440   0.513E-01    0.255E-01
DAV:   4    -0.491335282373E+02    0.11034E-02   -0.64969E-04  1120   0.368E-01    0.185E-01
DAV:   5    -0.491330922186E+02    0.43602E-03   -0.85777E-04  1056   0.442E-01    0.135E-01
DAV:   6    -0.491329513579E+02    0.14086E-03   -0.39370E-04   864   0.486E-01    0.100E-01
DAV:   7    -0.491328927747E+02    0.58583E-04   -0.24244E-04   664   0.446E-01
   1 F= -.49132893E+02 E0= -.49132893E+02  d E =-.115459E-18
```

These are its levels at every point that was run.

```
 k-point     1 :       0.0000    0.0000    0.0000
  band No.  band energies     occupation
     55       0.9725      2.00000
     56       1.1011      2.00000
     57       2.5301      0.00000
     58       3.3554      0.00000
 k-point     2 :       0.3333    0.0000    0.0000
  band No.  band energies     occupation
     55       0.6533      2.00000
     56       0.7646      2.00000
     57       3.7337      0.00000
     58       3.9603      0.00000
 k-point     3 :       0.0000    0.3333    0.0000
  band No.  band energies     occupation
     55       0.8245      2.00000
     56       0.9812      2.00000
     57       3.6288      0.00000
     58       3.8016      0.00000
 k-point     4 :       0.3333    0.3333    0.0000
  band No.  band energies     occupation
     55       0.6490      2.00000
     56       0.7514      2.00000
     57       4.1801      0.00000
     58       4.5138      0.00000
 k-point     5 :      -0.3333    0.3333    0.0000
  band No.  band energies     occupation
     55       0.6564      2.00000
     56       0.8178      2.00000
     57       4.3191      0.00000
     58       4.4827      0.00000
 k-point     6 :       0.0000    0.0000    0.5000
  band No.  band energies     occupation
     55       0.8359      2.00000
     56       0.8820      2.00000
     57       3.2214      0.00000
     58       3.6604      0.00000
 k-point     7 :       0.3333    0.0000    0.5000
  band No.  band energies     occupation
     55       0.7562      2.00000
     56       0.8325      2.00000
     57       3.7490      0.00000
     58       3.8848      0.00000
 k-point     8 :       0.0000    0.3333    0.5000
  band No.  band energies     occupation
     55       0.7509      2.00000
     56       0.8652      2.00000
     57       3.6651      0.00000
     58       3.9011      0.00000
 k-point     9 :       0.3333    0.3333    0.5000
  band No.  band energies     occupation
     55       0.6263      2.00000
     56       0.8697      2.00000
     57       4.4202      0.00000
     58       4.5164      0.00000
 k-point    10 :      -0.3333    0.3333    0.5000
  band No.  band energies     occupation
     55       0.6284      2.00000
     56       0.7775      2.00000
     57       4.3523      0.00000
     58       4.4819      0.00000
```

The valence top lies at Γ and the conduction bottom at Γ, so the gap is 2.5301 − 1.1011 = 1.429 eV. Among these points the least direct gap is 1.429 eV, at Γ. At the same settings the hybrid thus changes the gap by +0.068 eV. Those settings, with no rVV10, a lower cutoff and fewer points, take the gap from r²SCAN+rVV10's 1.331 to 1.361 eV, which no error bar here covers. Against the gap of the spectrum's own bands, HSE06's lies 1.4290 − 1.3306 = 0.0984 eV higher. Moving all their empty levels up by that puts their least direct gap at 1.331 + 0.098 = 1.43 eV.

For an error bar both were run again on a 2×2×2 mesh. First r²SCAN, then HSE06:

```
 k-point     1 :       0.0000    0.0000    0.0000
  band No.  band energies     occupation
     55       1.2337      2.00000
     56       1.3467      2.00000
     57       2.6939      0.00000
     58       3.4228      0.00000
```

```
 k-point     1 :       0.0000    0.0000    0.0000
  band No.  band energies     occupation
     55       0.9884      2.00000
     56       1.1160      2.00000
     57       2.5568      0.00000
     58       3.3849      0.00000
```

Here the gaps are 2.6939 − 1.3467 = 1.347 eV and 2.5568 − 1.1160 = 1.441 eV, so the hybrid's change is +0.094 eV. HSE06's gaps on the two meshes differ by |1.4290 − 1.4408| = 0.0118 eV.

Heavy atoms' orbitals make up part of the band edges, so r²SCAN was also run with spinors and spin–orbit coupling, self-consistently on a 2×2×2 mesh with the band edges' own points added. These are the edges without the coupling, and then with it, where each level holds one electron.

```
 k-point     1 :       0.0000    0.0000    0.0000
  band No.  band energies     occupation
     55       1.2337      2.00000
     56       1.3467      2.00000
     57       2.6938      0.00000
     58       3.4228      0.00000
```

```
 k-point     1 :       0.0000    0.0000    0.0000
  band No.  band energies     occupation
    109       1.3330      1.00000
    110       1.3330      1.00000
    111       1.4497      1.00000
    112       1.4497      1.00000
    113       2.6961      0.00000
    114       2.6961      0.00000
    115       3.4238      0.00000
    116       3.4238      0.00000
```

The gap goes from 2.6938 − 1.3467 = 1.347 eV to 2.6961 − 1.4497 = 1.246 eV, a change of -0.101 eV. Added to HSE06's gap, that gives 1.33 eV. The spectrum below leaves the coupling out.

#### Which transitions are allowed

A transition's oscillator strength along an axis is f = ΔE |r|² / (ħ²/2m), with r the dipole between its two states, read from VASP's file WAVEDER. It is added up over degenerate levels, for one spin. ħ²/2m is 3.810 eV Å². Here and below, physical constants are CODATA's. V1 is the highest filled band and C1 the lowest empty one. Here a transition counts as allowed if f reaches 0.05 along some axis, as forbidden if it stays under 0.001, and as weak in between. These are the lowest at the points of the further run, among those from at most the 11 highest filled bands to at most the 7 lowest empty ones, with r²SCAN+rVV10's own energies.

At Γ:

| ΔE (eV) | From | To | r² along x, y, z (Å²) | f along x | f along y | f along z | Kind |
| --- | --- | --- | --- | --- | --- | --- | --- |
| 1.331 | V1 (Sb p 78% and O p 19%) | C1 (Na s 48% and Sb s 44%) | 8.8953, 0.0000, 6.9805 | 3.1066 | 0.0000 | 2.4379 | allowed |
| 1.445 | V2 (Sb p 81% and O p 15%) | C1 (Na s 48% and Sb s 44%) | 4.9768, 0.0000, 9.5202 | 1.8873 | 0.0000 | 3.6102 | allowed |
| 1.519 | V3 (Sb p 71% and O p 25%) | C1 (Na s 48% and Sb s 44%) | 0.0000, 12.0009, 0.0000 | 0.0000 | 4.7840 | 0.0000 | allowed |
| 1.969 | V4 (Sb p 64% and O p 29%) | C1 (Na s 48% and Sb s 44%) | 0.0000, 0.0000, 0.0000 | 0.0000 | 0.0000 | 0.0000 | forbidden |
| 2.058 | V1 (Sb p 78% and O p 19%) | C2 (Na s 51%, Na p 28% and Sb d 13%) | 0.0000, 0.0000, 0.0000 | 0.0000 | 0.0000 | 0.0000 | forbidden |
| 2.136 | V5 (Sb p 52% and O p 39%) | C1 (Na s 48% and Sb s 44%) | 0.0000, 0.0000, 0.0000 | 0.0000 | 0.0000 | 0.0000 | forbidden |
| 2.172 | V2 (Sb p 81% and O p 15%) | C2 (Na s 51%, Na p 28% and Sb d 13%) | 0.0000, 0.0000, 0.0000 | 0.0000 | 0.0000 | 0.0000 | forbidden |
| 2.246 | V3 (Sb p 71% and O p 25%) | C2 (Na s 51%, Na p 28% and Sb d 13%) | 0.0000, 0.0000, 0.0000 | 0.0000 | 0.0000 | 0.0000 | forbidden |
| 2.370 | V6 (O p 67% and Sb p 26%) | C1 (Na s 48% and Sb s 44%) | 0.0000, 0.0000, 0.0000 | 0.0000 | 0.0000 | 0.0000 | forbidden |
| 2.581 | V7 (O p 93%) | C1 (Na s 48% and Sb s 44%) | 0.0028, 0.0000, 0.1270 | 0.0019 | 0.0000 | 0.0861 | allowed |
| 2.696 | V4 (Sb p 64% and O p 29%) | C2 (Na s 51%, Na p 28% and Sb d 13%) | 0.0028, 0.0000, 4.0127 | 0.0019 | 0.0000 | 2.8399 | allowed |
| 2.863 | V5 (Sb p 52% and O p 39%) | C2 (Na s 51%, Na p 28% and Sb d 13%) | 0.0000, 0.6417, 0.0000 | 0.0000 | 0.4822 | 0.0000 | allowed |

The lowest transition, at Γ, goes from Sb p 78% and O p 19% to Na s 48% and Sb s 44%. It is allowed, with f = 3.107 along x.

#### The spectrum

These are rows of VASP's imaginary part, every 0.1 eV and then every 0.5, on the 7×7×5 mesh, from just under the gap, before any shift.

```
  frequency dependent IMAGINARY DIELECTRIC FUNCTION (independent particle, no local field effects) density-density
     E(ev)      X         Y         Z        XY        YZ        ZX
    1.100000    0.000000    0.000000    0.000000    0.000000    0.000000    0.000000
    1.200000    0.000000    0.000000    0.000000    0.000000    0.000000    0.000000
    1.300000    0.000000    0.000000    0.000000    0.000000    0.000000    0.000000
    1.400000    0.021280    0.000775    0.018139    0.000000    0.000000    0.015044
    1.500000    0.131465    0.011127    0.119088    0.000000    0.000000    0.082315
    1.600000    0.358761    0.070242    0.361473    0.000000    0.000000    0.169184
    1.700000    0.707396    0.196620    0.753983    0.000000    0.000000    0.270375
    1.800000    1.154456    0.392528    1.268977    0.000000    0.000000    0.358154
    1.900000    1.549071    0.672522    1.804412    0.000000    0.000000    0.198026
    2.000000    1.760204    1.194335    2.184951    0.000000    0.000000    0.129923
    2.100000    1.907090    1.693099    2.559996    0.000000    0.000000    0.073341
    2.200000    2.073402    2.134051    2.844248   -0.000000    0.000000    0.082937
    2.300000    2.407606    2.207850    3.164398    0.000000    0.000000    0.081765
    2.400000    2.911618    2.467172    3.735646    0.000000    0.000000    0.134617
    2.500000    3.738290    2.855091    4.852743    0.000000    0.000000    0.370005
    2.600000    5.111183    3.659033    6.771071    0.000000    0.000000    0.406010
    2.700000    6.800684    5.178987    8.476975    0.000000    0.000000    0.099748
    2.800000    6.324692    5.848108   11.408949    0.000000   -0.000000   -0.475129
    2.900000    6.713827    7.643423   12.071119   -0.000000   -0.000000   -0.591323
    3.000000    6.918608    9.317718   11.914526   -0.000000   -0.000000   -0.551654
    3.100000    7.476267   10.945940   12.043275   -0.000000   -0.000000   -0.250982
    3.200000    9.784473   11.777284   14.901294   -0.000000    0.000000    0.271697
    3.300000   12.123982    9.978086   13.454035    0.000000   -0.000000   -0.887845
    3.400000   13.430750    8.539735   11.521820    0.000000    0.000000    0.545373
    3.500000   13.842714    8.331439   13.269494    0.000000    0.000000    1.099322
    3.600000    6.016082    6.831786    9.067778   -0.000000    0.000000    0.483502
    3.700000    6.420197    9.325989    8.268192   -0.000000    0.000000    0.953579
    3.800000    6.730777    7.069496    6.823748   -0.000000    0.000000    1.059825
    3.900000    6.791337    7.150606    5.654516   -0.000000    0.000000    0.357385
    4.000000    7.118159    7.013458    5.406231    0.000000    0.000000    0.295279
    4.100000    7.366712    7.429114    5.321837   -0.000000    0.000000    0.157900
    4.200000    8.275135    8.477276    5.116241   -0.000000    0.000000    0.052324
    4.300000    8.320185    8.048087    4.982369    0.000000    0.000000    0.591376
    4.400000    6.660979    7.187570    4.960392   -0.000000    0.000000    0.622279
    4.500000    5.511103    6.532365    4.664375   -0.000000    0.000000    0.508022
    4.600000    5.157066    6.531484    4.280497   -0.000000    0.000000    0.191309
    4.700000    5.206300    6.831803    4.205058   -0.000000    0.000000    0.227500
    4.800000    6.509063    7.485787    4.866021   -0.000000    0.000000    0.907924
    4.900000    6.291857    5.648176    4.763275    0.000000    0.000000    0.770344
    5.000000    7.085950    5.964073    5.666784    0.000000    0.000000    0.089385
    5.100000    7.821476    5.325070    5.106756    0.000000   -0.000000   -0.315899
    5.200000    5.645799    4.672962    4.792991    0.000000   -0.000000   -0.068975
    5.300000    4.653114    5.241966    5.044709   -0.000000   -0.000000   -0.287588
    5.400000    4.509187    5.139338    4.844916   -0.000000    0.000000    0.088796
    5.500000    4.370154    3.830093    4.371185    0.000000    0.000000    0.049746
    5.600000    3.907709    3.858846    4.920245    0.000000    0.000000    0.129830
    5.700000    3.455557    3.295157    4.333812    0.000000   -0.000000   -0.056002
    5.800000    3.211903    3.151666    3.684449    0.000000   -0.000000   -0.479074
    5.900000    2.767620    2.744569    2.935242    0.000000   -0.000000   -0.303095
    6.000000    2.867875    2.562888    2.435989    0.000000   -0.000000   -0.258175
    6.100000    2.537937    2.187451    1.958343    0.000000   -0.000000   -0.229562
    6.200000    2.082467    2.070922    1.645101    0.000000   -0.000000   -0.233070
    6.300000    2.493143    2.065307    1.713008    0.000000   -0.000000   -0.216402
    6.400000    2.372568    2.051500    1.647222    0.000000   -0.000000   -0.262296
    6.500000    2.247526    2.209838    1.652831    0.000000   -0.000000   -0.302664
    6.600000    1.975589    2.442373    1.566782   -0.000000   -0.000000   -0.197842
    6.700000    1.898038    2.518284    1.654323   -0.000000   -0.000000   -0.147890
    6.800000    1.882752    2.415829    1.753665   -0.000000   -0.000000   -0.133810
    6.900000    1.986032    2.224835    1.802959   -0.000000   -0.000000   -0.160191
    7.000000    1.925766    2.225600    1.664266   -0.000000   -0.000000   -0.118340
    7.100000    2.233721    2.368526    1.775478   -0.000000   -0.000000   -0.165307
    7.200000    1.710397    2.149231    1.560333   -0.000000   -0.000000   -0.167665
    7.300000    1.558472    2.118705    1.368786   -0.000000   -0.000000   -0.175543
    7.400000    1.695853    2.103107    1.289431   -0.000000   -0.000000   -0.184971
    7.500000    1.580645    2.034666    1.224475   -0.000000   -0.000000   -0.155372
    7.600000    1.609483    2.023922    1.212288   -0.000000   -0.000000   -0.210164
    7.700000    1.836804    2.002606    1.378009   -0.000000   -0.000000   -0.185945
    7.800000    1.601962    1.637854    1.172829   -0.000000   -0.000000   -0.145250
    7.900000    1.471510    1.605035    1.137488   -0.000000   -0.000000   -0.146003
    8.000000    1.189480    1.159256    1.014647    0.000000   -0.000000   -0.123705
    8.100000    1.107130    1.184033    0.931805   -0.000000   -0.000000   -0.059055
    8.200000    1.050130    1.125239    0.889784   -0.000000   -0.000000   -0.081420
    8.300000    1.028025    1.060080    0.916089   -0.000000   -0.000000   -0.117770
    8.400000    1.008763    1.053325    0.894009   -0.000000   -0.000000   -0.070024
    8.500000    0.941804    0.914223    0.877577    0.000000   -0.000000   -0.051220
    8.600000    0.850368    0.775504    0.809075    0.000000   -0.000000   -0.049298
    8.700000    0.880614    0.828815    0.881745    0.000000   -0.000000   -0.069480
    8.800000    0.823875    0.746495    0.919025    0.000000   -0.000000   -0.066969
    8.900000    0.770674    0.827793    0.997201   -0.000000    0.000000   -0.002225
    9.000000    0.724642    0.915965    1.005780   -0.000000    0.000000    0.006389
    9.100000    0.688120    0.809497    0.918171   -0.000000    0.000000    0.006981
    9.200000    0.725104    0.773304    0.909633   -0.000000   -0.000000   -0.026780
    9.300000    0.746191    0.785439    0.914376   -0.000000   -0.000000   -0.060396
    9.400000    0.688837    0.726162    0.822843   -0.000000   -0.000000   -0.040013
    9.500000    0.585489    0.702406    0.756431   -0.000000   -0.000000   -0.018761
    9.600000    0.554297    0.693586    0.734581   -0.000000   -0.000000   -0.011649
    9.700000    0.530400    0.612211    0.762976   -0.000000    0.000000    0.000114
    9.800000    0.489367    0.538544    0.760355   -0.000000    0.000000    0.015496
    9.900000    0.558490    0.546768    0.790740    0.000000    0.000000    0.009495
   10.000000    0.536116    0.536205    0.729919    0.000000    0.000000    0.035960
   10.100000    0.521031    0.554280    0.668513   -0.000000    0.000000    0.001982
   10.200000    0.480613    0.520702    0.575460   -0.000000    0.000000    0.001707
   10.300000    0.463903    0.526684    0.634377   -0.000000   -0.000000   -0.007231
   10.400000    0.480768    0.514108    0.644322   -0.000000    0.000000    0.013252
   10.500000    0.473137    0.523539    0.673371   -0.000000   -0.000000   -0.005668
   10.600000    0.481886    0.511430    0.624307   -0.000000    0.000000    0.009823
   10.700000    0.469556    0.527742    0.609113   -0.000000    0.000000    0.015336
   10.800000    0.474043    0.511973    0.595630   -0.000000    0.000000    0.027418
   10.900000    0.509429    0.493339    0.586432    0.000000    0.000000    0.011911
   11.000000    0.552419    0.459201    0.577815    0.000000    0.000000    0.013805
   11.100000    0.594540    0.433966    0.597577    0.000000    0.000000    0.006671
   11.200000    0.537473    0.460962    0.621168    0.000000    0.000000    0.004103
   11.300000    0.506181    0.427851    0.570283    0.000000   -0.000000   -0.017242
   11.500000    0.464294    0.401387    0.544142    0.000000   -0.000000   -0.026824
   12.000000    0.448563    0.342098    0.498472    0.000000   -0.000000   -0.029250
   12.500000    0.350025    0.319001    0.441357    0.000000   -0.000000   -0.020041
   13.000000    0.323036    0.279110    0.322451    0.000000   -0.000000   -0.001466
   13.500000    0.286962    0.300577    0.320643   -0.000000   -0.000000   -0.026010
   14.000000    0.252122    0.264949    0.276627   -0.000000   -0.000000   -0.019446
   14.500000    0.252495    0.269893    0.266224   -0.000000   -0.000000   -0.007634
   15.000000    0.229041    0.249919    0.220878   -0.000000   -0.000000   -0.001194
   15.500000    0.229089    0.210484    0.225995    0.000000   -0.000000   -0.005351
   16.000000    0.188549    0.179794    0.185808    0.000000    0.000000    0.011269
   16.500000    0.220373    0.190851    0.189282    0.000000   -0.000000   -0.002122
   17.000000    0.229001    0.205739    0.179017    0.000000    0.000000    0.009861
   17.500000    0.222497    0.194889    0.193908    0.000000    0.000000    0.001404
   18.000000    0.200891    0.208370    0.185027   -0.000000   -0.000000   -0.000099
   18.500000    0.179041    0.198131    0.181147   -0.000000    0.000000    0.006512
   19.000000    0.178138    0.202323    0.158544   -0.000000    0.000000    0.011270
   19.500000    0.187529    0.198883    0.138998   -0.000000    0.000000    0.003275
   20.000000    0.165230    0.182196    0.147922   -0.000000   -0.000000   -0.014805
   20.500000    0.171953    0.174810    0.151622   -0.000000   -0.000000   -0.005420
   21.000000    0.151963    0.158835    0.157634   -0.000000   -0.000000   -0.010697
   21.500000    0.151232    0.141208    0.134586    0.000000   -0.000000   -0.004404
   22.000000    0.126268    0.123520    0.110601    0.000000    0.000000    0.009098
   22.500000    0.106091    0.106735    0.100226   -0.000000    0.000000    0.008805
   23.000000    0.100255    0.105910    0.104587   -0.000000    0.000000    0.001369
   23.500000    0.100197    0.107641    0.117223   -0.000000   -0.000000   -0.001718
   24.000000    0.103773    0.109834    0.114801   -0.000000   -0.000000   -0.006192
   24.500000    0.104778    0.103056    0.110824    0.000000   -0.000000   -0.000456
```

Every transition under 30 eV was moved up by the 0.098 eV that brings the gap to HSE06's, with its dipole kept, and ε₁ was found again. That takes the mean static permittivity from 6.13 to 5.99, with principal values from 5.73 to 6.36.

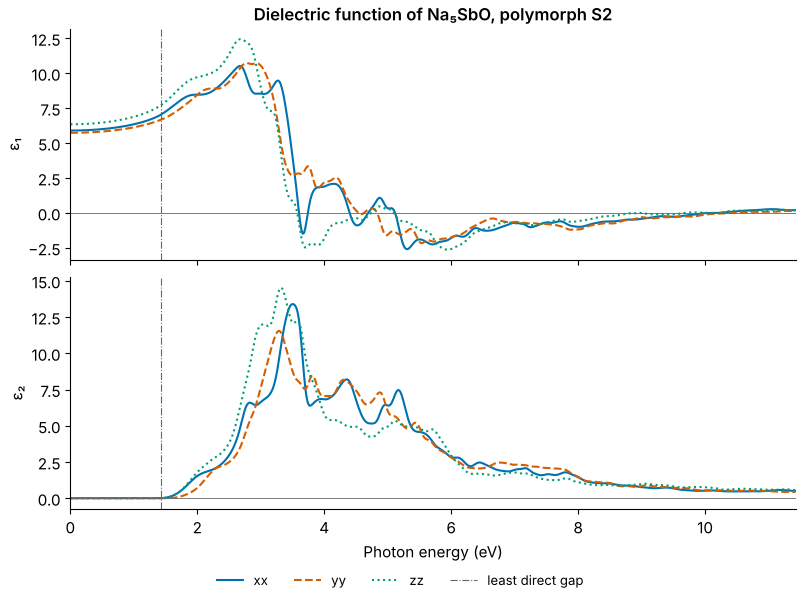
The real (top) and imaginary (bottom) diagonal parts of the dielectric tensor from independent transitions in r²SCAN+rVV10, moved up by 0.10 eV to HSE06's gap, smoothed by 0.05 eV.

The table gives the tensor that results, in the axes above, each value as a mean over 0.02 eV. The complex index is n + ik = √ε, the absorption coefficient is α = 4πk/λ, and the reflectance face on is |(√ε − 1)/(√ε + 1)|². In the table n, k and α are those of the mean of the tensor's diagonal, and R is the mean over its three principal polarisations.

| Energy (eV) | ε₁ xx | ε₁ yy | ε₁ zz | ε₁ xz | ε₂ xx | ε₂ yy | ε₂ zz | ε₂ xz | n | k | α (1/µm) | R (%) |
| --- | --- | --- | --- | --- | --- | --- | --- | --- | --- | --- | --- | --- |
| 0.0 | 5.90 | 5.73 | 6.34 | 0.09 | 0.00 | 0.00 | 0.00 | 0.00 | 2.448 | 0.000 | 0.00 | 17.6 |
| 0.5 | 6.00 | 5.82 | 6.46 | 0.10 | 0.00 | 0.00 | 0.00 | 0.00 | 2.469 | 0.000 | 0.00 | 17.9 |
| 0.6 | 6.04 | 5.86 | 6.52 | 0.10 | 0.00 | 0.00 | 0.00 | 0.00 | 2.478 | 0.000 | 0.00 | 18.0 |
| 0.7 | 6.10 | 5.91 | 6.59 | 0.10 | 0.00 | 0.00 | 0.00 | 0.00 | 2.490 | 0.000 | 0.00 | 18.2 |
| 0.8 | 6.17 | 5.97 | 6.67 | 0.11 | 0.00 | 0.00 | 0.00 | 0.00 | 2.504 | 0.000 | 0.00 | 18.4 |
| 0.9 | 6.25 | 6.04 | 6.76 | 0.11 | 0.00 | 0.00 | 0.00 | 0.00 | 2.520 | 0.000 | 0.00 | 18.6 |
| 1.0 | 6.34 | 6.12 | 6.88 | 0.12 | 0.00 | 0.00 | 0.00 | 0.00 | 2.539 | 0.000 | 0.00 | 18.9 |
| 1.1 | 6.46 | 6.22 | 7.02 | 0.13 | 0.00 | 0.00 | 0.00 | 0.00 | 2.562 | 0.000 | 0.00 | 19.2 |
| 1.2 | 6.59 | 6.33 | 7.18 | 0.14 | 0.00 | 0.00 | 0.00 | 0.00 | 2.588 | 0.000 | 0.00 | 19.6 |
| 1.3 | 6.75 | 6.46 | 7.37 | 0.15 | 0.00 | 0.00 | 0.00 | 0.00 | 2.620 | 0.000 | 0.00 | 20.0 |
| 1.4 | 6.96 | 6.62 | 7.62 | 0.18 | 0.00 | 0.00 | 0.00 | 0.00 | 2.658 | 0.000 | 0.00 | 20.5 |
| 1.5 | 7.24 | 6.81 | 7.95 | 0.23 | 0.02 | 0.00 | 0.02 | 0.02 | 2.708 | 0.003 | 0.04 | 21.2 |
| 1.6 | 7.59 | 7.05 | 8.37 | 0.27 | 0.13 | 0.01 | 0.12 | 0.08 | 2.770 | 0.016 | 0.26 | 22.0 |
| 1.7 | 7.95 | 7.36 | 8.83 | 0.27 | 0.36 | 0.07 | 0.37 | 0.17 | 2.837 | 0.047 | 0.81 | 22.9 |
| 1.8 | 8.27 | 7.69 | 9.26 | 0.22 | 0.71 | 0.20 | 0.76 | 0.27 | 2.901 | 0.096 | 1.76 | 23.8 |
| 1.9 | 8.46 | 8.06 | 9.57 | 0.07 | 1.16 | 0.40 | 1.28 | 0.36 | 2.953 | 0.160 | 3.08 | 24.5 |
| 2.0 | 8.47 | 8.44 | 9.73 | -0.08 | 1.55 | 0.68 | 1.81 | 0.20 | 2.988 | 0.226 | 4.57 | 25.1 |
| 2.1 | 8.47 | 8.81 | 9.81 | -0.04 | 1.76 | 1.20 | 2.19 | 0.13 | 3.019 | 0.285 | 6.06 | 25.6 |
| 2.2 | 8.60 | 8.92 | 9.97 | -0.01 | 1.91 | 1.70 | 2.57 | 0.07 | 3.046 | 0.338 | 7.53 | 26.1 |
| 2.3 | 8.90 | 8.88 | 10.17 | 0.04 | 2.08 | 2.13 | 2.85 | 0.08 | 3.076 | 0.383 | 8.92 | 26.6 |
| 2.4 | 9.31 | 8.98 | 10.64 | 0.07 | 2.41 | 2.21 | 3.17 | 0.08 | 3.133 | 0.415 | 10.09 | 27.3 |
| 2.5 | 9.78 | 9.37 | 11.32 | 0.14 | 2.92 | 2.47 | 3.75 | 0.14 | 3.222 | 0.473 | 11.99 | 28.5 |
| 2.6 | 10.32 | 9.87 | 12.30 | 0.07 | 3.76 | 2.86 | 4.88 | 0.37 | 3.341 | 0.574 | 15.12 | 30.2 |
| 2.7 | 10.80 | 10.53 | 12.53 | -0.15 | 5.17 | 3.68 | 6.81 | 0.41 | 3.444 | 0.757 | 20.72 | 32.1 |
| 2.8 | 9.31 | 10.78 | 12.16 | -0.67 | 6.80 | 5.19 | 8.51 | 0.09 | 3.427 | 0.997 | 28.29 | 33.4 |
| 2.9 | 8.42 | 10.68 | 11.63 | -0.47 | 6.32 | 5.90 | 11.35 | -0.47 | 3.402 | 1.155 | 33.94 | 34.0 |
| 3.0 | 8.62 | 10.60 | 8.95 | -0.07 | 6.72 | 7.67 | 12.07 | -0.59 | 3.337 | 1.321 | 40.18 | 35.1 |
| 3.1 | 8.52 | 9.88 | 7.25 | 0.25 | 6.93 | 9.36 | 11.90 | -0.55 | 3.260 | 1.441 | 45.28 | 35.6 |
| 3.2 | 9.06 | 8.45 | 7.75 | 0.56 | 7.50 | 10.97 | 12.10 | -0.25 | 3.289 | 1.549 | 50.23 | 36.8 |
| 3.3 | 9.87 | 5.58 | 4.96 | 0.41 | 9.87 | 11.77 | 14.93 | 0.28 | 3.222 | 1.892 | 63.27 | 40.2 |
| 3.4 | 7.43 | 3.26 | 1.23 | 0.17 | 12.20 | 9.99 | 13.43 | -0.88 | 2.872 | 2.067 | 71.23 | 40.8 |
| 3.5 | 3.78 | 2.29 | 0.71 | 1.59 | 13.42 | 8.52 | 11.53 | 0.55 | 2.612 | 2.136 | 75.78 | 40.7 |
| 3.6 | 0.08 | 3.04 | -0.47 | -0.42 | 13.61 | 8.30 | 13.17 | 0.92 | 2.511 | 2.328 | 84.95 | 42.8 |
| 3.7 | -1.57 | 2.98 | -2.61 | 0.91 | 6.05 | 6.87 | 9.09 | 0.49 | 1.864 | 1.968 | 73.82 | 39.6 |
| 3.8 | 1.53 | 3.12 | -2.00 | 0.41 | 6.43 | 9.21 | 8.21 | 0.95 | 2.107 | 1.886 | 72.64 | 37.1 |
| 3.9 | 1.82 | 1.30 | -2.58 | -0.10 | 6.75 | 7.08 | 6.83 | 1.05 | 1.880 | 1.831 | 72.38 | 36.4 |
| 4.0 | 1.77 | 2.27 | -2.01 | -0.38 | 6.77 | 7.13 | 5.63 | 0.35 | 1.900 | 1.713 | 69.45 | 35.0 |
| 4.1 | 2.09 | 2.12 | -0.86 | -0.25 | 7.09 | 7.01 | 5.41 | 0.29 | 1.964 | 1.656 | 68.82 | 33.0 |
| 4.2 | 2.11 | 2.78 | -0.68 | -0.12 | 7.38 | 7.46 | 5.34 | 0.16 | 2.034 | 1.653 | 70.38 | 33.1 |
| 4.3 | 1.43 | 1.57 | -0.73 | 0.03 | 8.24 | 8.45 | 5.10 | 0.06 | 2.008 | 1.809 | 78.86 | 35.6 |
| 4.4 | -0.22 | 0.86 | -0.49 | 0.32 | 8.37 | 8.03 | 4.99 | 0.55 | 1.895 | 1.882 | 83.91 | 36.6 |
| 4.5 | -0.98 | 0.35 | -0.24 | -0.03 | 6.68 | 7.30 | 4.99 | 0.63 | 1.738 | 1.820 | 82.99 | 35.7 |
| 4.6 | -0.75 | -0.26 | -0.71 | -0.47 | 5.51 | 6.53 | 4.66 | 0.50 | 1.584 | 1.756 | 81.87 | 35.0 |
| 4.7 | 0.14 | 0.41 | -0.07 | -0.36 | 5.16 | 6.53 | 4.28 | 0.19 | 1.656 | 1.607 | 76.55 | 31.2 |
| 4.8 | 0.53 | 0.42 | 0.23 | -0.08 | 5.17 | 6.84 | 4.20 | 0.23 | 1.705 | 1.586 | 77.14 | 30.4 |
| 4.9 | 1.44 | -0.79 | 0.56 | -0.05 | 6.51 | 7.51 | 4.87 | 0.90 | 1.832 | 1.718 | 85.35 | 32.9 |
| 5.0 | 0.01 | -1.79 | 0.17 | -0.83 | 6.27 | 5.62 | 4.76 | 0.77 | 1.587 | 1.749 | 88.62 | 34.9 |
| 5.1 | 0.70 | -1.31 | 0.06 | -1.21 | 7.02 | 5.88 | 5.61 | 0.11 | 1.730 | 1.783 | 92.17 | 35.6 |
| 5.2 | -1.68 | -1.64 | -0.53 | -0.48 | 7.78 | 5.31 | 5.11 | -0.31 | 1.568 | 1.934 | 101.92 | 39.2 |
| 5.3 | -2.80 | -1.31 | -0.60 | -0.54 | 5.62 | 4.68 | 4.80 | -0.08 | 1.361 | 1.850 | 99.35 | 39.3 |
| 5.4 | -2.16 | -1.00 | -0.96 | -0.01 | 4.61 | 5.22 | 5.01 | -0.24 | 1.371 | 1.804 | 98.74 | 38.5 |
| 5.5 | -1.86 | -2.49 | -1.23 | -0.42 | 4.51 | 5.09 | 4.84 | 0.08 | 1.285 | 1.873 | 104.42 | 41.1 |
| 5.6 | -2.05 | -1.92 | -1.40 | -0.26 | 4.38 | 3.84 | 4.37 | 0.05 | 1.177 | 1.782 | 101.13 | 40.6 |
| 5.7 | -2.35 | -2.16 | -1.62 | -0.45 | 3.91 | 3.86 | 4.93 | 0.12 | 1.153 | 1.836 | 106.08 | 42.7 |
| 5.8 | -2.05 | -1.91 | -2.38 | -0.69 | 3.45 | 3.30 | 4.32 | -0.07 | 1.034 | 1.784 | 104.87 | 43.4 |
| 5.9 | -2.06 | -1.85 | -2.65 | -0.40 | 3.19 | 3.15 | 3.67 | -0.47 | 0.950 | 1.757 | 105.09 | 45.0 |
| 6.0 | -1.80 | -1.74 | -2.62 | -0.21 | 2.76 | 2.74 | 2.91 | -0.30 | 0.844 | 1.663 | 101.11 | 45.2 |
| 6.1 | -1.54 | -1.58 | -2.34 | -0.16 | 2.87 | 2.57 | 2.43 | -0.26 | 0.829 | 1.583 | 97.87 | 43.6 |
| 6.2 | -1.77 | -1.45 | -2.16 | -0.19 | 2.53 | 2.19 | 1.96 | -0.23 | 0.730 | 1.525 | 95.82 | 45.5 |
| 6.3 | -1.34 | -1.08 | -1.66 | -0.16 | 2.09 | 2.07 | 1.65 | -0.23 | 0.709 | 1.364 | 87.12 | 41.4 |
| 6.4 | -0.98 | -0.85 | -1.31 | -0.15 | 2.48 | 2.06 | 1.71 | -0.22 | 0.802 | 1.300 | 84.36 | 35.9 |
| 6.5 | -1.28 | -0.61 | -1.17 | -0.13 | 2.38 | 2.05 | 1.65 | -0.26 | 0.790 | 1.282 | 84.49 | 35.5 |
| 6.6 | -1.31 | -0.44 | -1.06 | 0.01 | 2.23 | 2.20 | 1.66 | -0.29 | 0.806 | 1.259 | 84.21 | 34.2 |
| 6.7 | -1.19 | -0.39 | -0.85 | -0.03 | 1.98 | 2.46 | 1.56 | -0.20 | 0.821 | 1.218 | 82.68 | 32.8 |
| 6.8 | -0.98 | -0.59 | -0.68 | 0.00 | 1.90 | 2.49 | 1.66 | -0.15 | 0.837 | 1.205 | 83.04 | 31.2 |
| 6.9 | -0.86 | -0.72 | -0.69 | -0.04 | 1.86 | 2.42 | 1.77 | -0.15 | 0.837 | 1.206 | 84.37 | 31.0 |
| 7.0 | -0.63 | -0.62 | -0.70 | -0.05 | 1.99 | 2.24 | 1.80 | -0.16 | 0.856 | 1.176 | 83.42 | 29.3 |
| 7.1 | -0.77 | -0.79 | -0.77 | -0.01 | 1.93 | 2.23 | 1.67 | -0.12 | 0.811 | 1.197 | 86.14 | 31.4 |
| 7.2 | -1.08 | -0.80 | -0.77 | -0.10 | 2.20 | 2.34 | 1.77 | -0.16 | 0.836 | 1.259 | 91.87 | 32.7 |
| 7.3 | -0.96 | -0.68 | -0.89 | -0.04 | 1.70 | 2.15 | 1.54 | -0.16 | 0.756 | 1.189 | 87.96 | 33.5 |
| 7.4 | -0.85 | -0.85 | -0.80 | -0.05 | 1.55 | 2.11 | 1.36 | -0.17 | 0.721 | 1.163 | 87.25 | 33.9 |
| 7.5 | -0.65 | -0.78 | -0.69 | -0.03 | 1.70 | 2.10 | 1.29 | -0.19 | 0.752 | 1.129 | 85.84 | 31.4 |
| 7.6 | -0.75 | -0.86 | -0.56 | -0.02 | 1.58 | 2.02 | 1.23 | -0.16 | 0.722 | 1.115 | 85.92 | 31.7 |
| 7.7 | -0.58 | -0.98 | -0.48 | 0.01 | 1.61 | 2.04 | 1.22 | -0.21 | 0.734 | 1.105 | 86.27 | 30.6 |
| 7.8 | -0.74 | -1.08 | -0.47 | 0.10 | 1.84 | 2.00 | 1.39 | -0.18 | 0.756 | 1.155 | 91.29 | 31.3 |
| 7.9 | -0.94 | -1.22 | -0.76 | 0.04 | 1.60 | 1.64 | 1.18 | -0.14 | 0.629 | 1.171 | 93.72 | 37.5 |
| 8.0 | -1.01 | -1.19 | -0.57 | 0.09 | 1.46 | 1.58 | 1.13 | -0.15 | 0.610 | 1.139 | 92.34 | 36.9 |
| 8.1 | -0.95 | -1.07 | -0.52 | 0.10 | 1.19 | 1.16 | 1.01 | -0.12 | 0.527 | 1.060 | 87.06 | 38.6 |
| 8.2 | -0.80 | -0.90 | -0.44 | 0.07 | 1.10 | 1.18 | 0.93 | -0.06 | 0.534 | 1.000 | 83.07 | 35.9 |
| 8.3 | -0.71 | -0.83 | -0.33 | 0.04 | 1.05 | 1.12 | 0.89 | -0.08 | 0.535 | 0.954 | 80.24 | 34.1 |
| 8.4 | -0.61 | -0.73 | -0.24 | 0.07 | 1.03 | 1.06 | 0.92 | -0.12 | 0.551 | 0.911 | 77.57 | 31.5 |
| 8.5 | -0.62 | -0.76 | -0.24 | 0.11 | 1.01 | 1.05 | 0.90 | -0.07 | 0.540 | 0.912 | 78.58 | 32.1 |
| 8.6 | -0.61 | -0.76 | -0.19 | 0.07 | 0.94 | 0.91 | 0.88 | -0.05 | 0.513 | 0.885 | 77.15 | 33.0 |
| 8.7 | -0.54 | -0.55 | -0.12 | 0.04 | 0.85 | 0.78 | 0.81 | -0.05 | 0.504 | 0.810 | 71.38 | 30.9 |
| 8.8 | -0.48 | -0.52 | -0.01 | 0.06 | 0.88 | 0.83 | 0.89 | -0.07 | 0.545 | 0.795 | 70.87 | 28.1 |
| 8.9 | -0.49 | -0.43 | -0.04 | 0.12 | 0.82 | 0.75 | 0.92 | -0.07 | 0.534 | 0.780 | 70.37 | 28.4 |
| 9.0 | -0.42 | -0.25 | 0.05 | 0.09 | 0.77 | 0.83 | 1.00 | 0.00 | 0.586 | 0.742 | 67.72 | 24.6 |
| 9.1 | -0.38 | -0.39 | -0.09 | 0.07 | 0.72 | 0.91 | 1.00 | 0.01 | 0.565 | 0.778 | 71.74 | 26.8 |
| 9.2 | -0.29 | -0.39 | -0.11 | 0.03 | 0.69 | 0.81 | 0.92 | 0.01 | 0.539 | 0.745 | 69.45 | 26.8 |
| 9.3 | -0.23 | -0.31 | -0.07 | 0.00 | 0.72 | 0.77 | 0.91 | -0.03 | 0.558 | 0.718 | 67.68 | 24.6 |
| 9.4 | -0.25 | -0.30 | -0.11 | 0.03 | 0.74 | 0.78 | 0.91 | -0.06 | 0.556 | 0.729 | 69.50 | 24.9 |
| 9.5 | -0.29 | -0.31 | -0.11 | 0.08 | 0.69 | 0.73 | 0.82 | -0.04 | 0.522 | 0.713 | 68.65 | 26.3 |
| 9.6 | -0.24 | -0.26 | -0.05 | 0.07 | 0.59 | 0.70 | 0.75 | -0.02 | 0.510 | 0.667 | 64.93 | 25.6 |
| 9.7 | -0.17 | -0.23 | 0.02 | 0.06 | 0.55 | 0.69 | 0.74 | -0.01 | 0.523 | 0.632 | 62.15 | 23.6 |
| 9.8 | -0.15 | -0.28 | 0.04 | 0.07 | 0.53 | 0.61 | 0.77 | 0.00 | 0.509 | 0.625 | 62.03 | 24.6 |
| 9.9 | -0.06 | -0.21 | 0.01 | 0.04 | 0.49 | 0.54 | 0.76 | 0.02 | 0.509 | 0.586 | 58.77 | 23.2 |
| 10.0 | -0.02 | -0.12 | 0.00 | 0.04 | 0.56 | 0.54 | 0.78 | 0.01 | 0.541 | 0.580 | 58.83 | 20.7 |
| 10.1 | 0.00 | -0.07 | 0.01 | 0.02 | 0.54 | 0.54 | 0.73 | 0.04 | 0.541 | 0.557 | 56.99 | 19.8 |
| 10.2 | -0.01 | -0.06 | -0.03 | 0.01 | 0.52 | 0.55 | 0.66 | 0.00 | 0.524 | 0.552 | 57.06 | 20.3 |
| 10.3 | 0.04 | -0.04 | 0.07 | 0.01 | 0.48 | 0.52 | 0.58 | 0.00 | 0.524 | 0.502 | 52.39 | 18.7 |
| 10.4 | 0.09 | 0.01 | 0.15 | 0.02 | 0.47 | 0.53 | 0.64 | -0.01 | 0.563 | 0.482 | 50.81 | 16.1 |
| 10.5 | 0.12 | 0.04 | 0.18 | 0.02 | 0.48 | 0.51 | 0.64 | 0.01 | 0.577 | 0.470 | 49.97 | 15.1 |
| 10.6 | 0.15 | 0.07 | 0.15 | 0.03 | 0.47 | 0.52 | 0.67 | 0.00 | 0.588 | 0.472 | 50.69 | 14.5 |
| 10.7 | 0.19 | 0.08 | 0.15 | 0.03 | 0.48 | 0.51 | 0.63 | 0.01 | 0.590 | 0.457 | 49.55 | 13.9 |
| 10.8 | 0.19 | 0.08 | 0.17 | 0.02 | 0.47 | 0.53 | 0.61 | 0.02 | 0.594 | 0.453 | 49.54 | 13.6 |
| 10.9 | 0.24 | 0.08 | 0.16 | 0.01 | 0.48 | 0.51 | 0.60 | 0.03 | 0.597 | 0.442 | 48.83 | 13.2 |
| 11.0 | 0.26 | 0.07 | 0.19 | 0.00 | 0.51 | 0.49 | 0.59 | 0.01 | 0.604 | 0.437 | 48.77 | 12.9 |
| 11.1 | 0.26 | 0.07 | 0.20 | -0.01 | 0.55 | 0.46 | 0.58 | 0.01 | 0.608 | 0.436 | 49.03 | 12.9 |
| 11.2 | 0.22 | 0.13 | 0.25 | -0.01 | 0.59 | 0.43 | 0.60 | 0.01 | 0.623 | 0.434 | 49.32 | 12.1 |
| 11.3 | 0.19 | 0.14 | 0.19 | -0.02 | 0.54 | 0.46 | 0.62 | 0.00 | 0.609 | 0.442 | 50.67 | 12.7 |
| 11.4 | 0.20 | 0.15 | 0.19 | 0.00 | 0.50 | 0.43 | 0.57 | -0.02 | 0.595 | 0.419 | 48.38 | 12.6 |
| 11.5 | 0.22 | 0.14 | 0.21 | -0.02 | 0.47 | 0.40 | 0.54 | -0.01 | 0.589 | 0.397 | 46.26 | 12.4 |
| 12.0 | 0.27 | 0.25 | 0.28 | -0.01 | 0.46 | 0.35 | 0.51 | -0.02 | 0.625 | 0.352 | 42.87 | 9.7 |
| 12.5 | 0.32 | 0.33 | 0.26 | 0.00 | 0.34 | 0.32 | 0.46 | 0.00 | 0.627 | 0.298 | 37.75 | 8.3 |
| 13.0 | 0.35 | 0.39 | 0.28 | 0.02 | 0.37 | 0.29 | 0.38 | -0.01 | 0.641 | 0.268 | 35.30 | 7.3 |
| 13.5 | 0.40 | 0.47 | 0.37 | 0.00 | 0.30 | 0.29 | 0.34 | -0.02 | 0.683 | 0.229 | 31.29 | 5.3 |
| 14.0 | 0.45 | 0.46 | 0.41 | 0.00 | 0.27 | 0.31 | 0.29 | -0.02 | 0.697 | 0.208 | 29.54 | 4.7 |
| 14.5 | 0.52 | 0.54 | 0.48 | 0.02 | 0.25 | 0.26 | 0.27 | -0.01 | 0.739 | 0.175 | 25.73 | 3.3 |
| 15.0 | 0.56 | 0.54 | 0.50 | 0.02 | 0.22 | 0.24 | 0.24 | -0.01 | 0.748 | 0.157 | 23.87 | 2.9 |
| 15.5 | 0.60 | 0.54 | 0.53 | 0.02 | 0.23 | 0.23 | 0.23 | -0.01 | 0.762 | 0.151 | 23.75 | 2.6 |
| 16.0 | 0.61 | 0.58 | 0.56 | 0.02 | 0.22 | 0.20 | 0.21 | 0.02 | 0.776 | 0.136 | 21.97 | 2.2 |
| 16.5 | 0.66 | 0.64 | 0.62 | 0.00 | 0.22 | 0.19 | 0.18 | 0.00 | 0.810 | 0.123 | 20.53 | 1.6 |
| 17.0 | 0.68 | 0.68 | 0.64 | 0.02 | 0.25 | 0.22 | 0.20 | 0.00 | 0.826 | 0.136 | 23.46 | 1.5 |
| 17.5 | 0.65 | 0.67 | 0.66 | 0.01 | 0.24 | 0.19 | 0.18 | 0.00 | 0.824 | 0.124 | 22.07 | 1.4 |
| 18.0 | 0.66 | 0.71 | 0.66 | 0.01 | 0.20 | 0.22 | 0.18 | 0.00 | 0.831 | 0.121 | 22.00 | 1.3 |
| 18.5 | 0.68 | 0.70 | 0.69 | 0.01 | 0.18 | 0.20 | 0.17 | 0.00 | 0.836 | 0.109 | 20.44 | 1.1 |
| 19.0 | 0.72 | 0.72 | 0.69 | 0.01 | 0.18 | 0.20 | 0.17 | 0.02 | 0.849 | 0.107 | 20.52 | 1.0 |
| 19.5 | 0.73 | 0.71 | 0.71 | 0.00 | 0.18 | 0.21 | 0.16 | 0.01 | 0.852 | 0.107 | 21.06 | 1.0 |
| 20.0 | 0.73 | 0.72 | 0.73 | -0.01 | 0.15 | 0.17 | 0.14 | -0.01 | 0.858 | 0.091 | 18.54 | 0.8 |
| 20.5 | 0.73 | 0.73 | 0.75 | 0.01 | 0.18 | 0.17 | 0.15 | -0.01 | 0.863 | 0.097 | 20.08 | 0.8 |
| 21.0 | 0.73 | 0.72 | 0.75 | 0.01 | 0.17 | 0.17 | 0.16 | -0.01 | 0.861 | 0.096 | 20.53 | 0.8 |
| 21.5 | 0.74 | 0.73 | 0.74 | 0.01 | 0.15 | 0.14 | 0.13 | 0.00 | 0.861 | 0.083 | 18.08 | 0.8 |
| 22.0 | 0.73 | 0.74 | 0.74 | 0.02 | 0.13 | 0.13 | 0.12 | 0.01 | 0.862 | 0.073 | 16.29 | 0.7 |
| 22.5 | 0.75 | 0.76 | 0.77 | 0.00 | 0.11 | 0.12 | 0.10 | 0.01 | 0.875 | 0.062 | 14.16 | 0.6 |
| 23.0 | 0.77 | 0.78 | 0.80 | 0.00 | 0.10 | 0.11 | 0.10 | 0.00 | 0.886 | 0.059 | 13.86 | 0.5 |
| 23.5 | 0.79 | 0.79 | 0.81 | 0.00 | 0.10 | 0.11 | 0.11 | 0.00 | 0.893 | 0.060 | 14.36 | 0.4 |
| 24.0 | 0.80 | 0.79 | 0.81 | 0.00 | 0.10 | 0.12 | 0.11 | 0.00 | 0.896 | 0.061 | 14.94 | 0.4 |
| 24.5 | 0.81 | 0.79 | 0.81 | 0.01 | 0.10 | 0.10 | 0.11 | 0.00 | 0.900 | 0.059 | 14.69 | 0.4 |
| 25.0 | 0.82 | 0.81 | 0.81 | 0.01 | 0.10 | 0.10 | 0.12 | 0.01 | 0.902 | 0.058 | 14.67 | 0.4 |

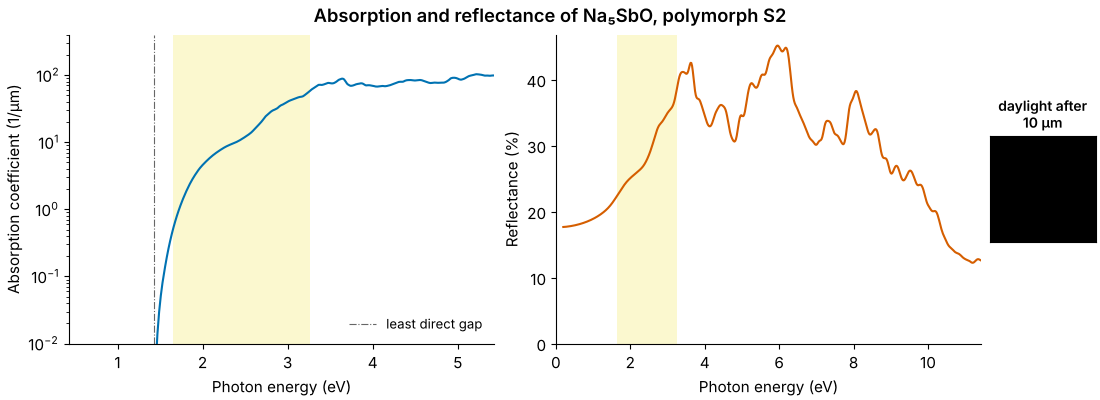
The absorption coefficient of the mean permittivity (left), and the reflectance face on as a mean over polarisations, smoothed by 0.05 eV (middle), moved up by 0.10 eV to HSE06's gap. Yellow marks the visible range. The square is the colour of daylight after 10 µm of the crystal, with no loss to reflection.

Daylight that has passed 10 µm of the crystal has the CIELAB coordinates L* 0, a* 0, b* 0, which is black. With no shift it has L* 0, a* 0, b* 0, which is black. Daylight and the eye are the CIE's standards, D65 and the observer of 1931.

These are the most prominent peaks of the mean ε₂ between bands below 11 eV, after smoothing by 0.1 eV. The shares are those of the transitions within 0.25 eV of each, by the shells on which they start and end.

| Energy (eV) | ε₂ | Largest shares |
| --- | --- | --- |
| 3.38 | 11.83 | Sb p → Na s 22%, Sb p → Sb p 12% and Sb p → Na p 12% |

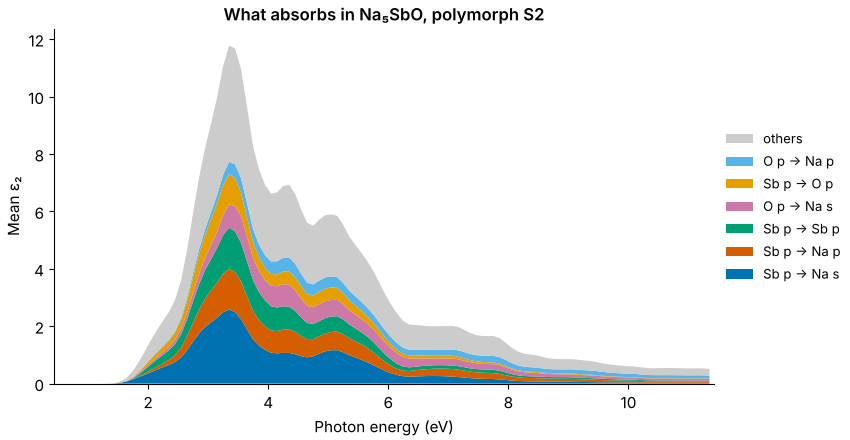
The mean ε₂, moved up by 0.10 eV to HSE06's gap, smoothed by 0.1 eV and split by the shells on which its transitions start and end. The shares are those at the coarser mesh's points, by the states' weights in the atoms' spheres.

#### Energy loss and films

A fast electron loses energy in proportion to −Im(1/ε), which peaks at a plasmon, where ε₁ passes through zero. A peak at which ε₁ stays far from zero comes from transitions between bands, and the main plasmon can lie above the range shown. Local fields, which are left out, move such peaks, and transitions above 30 eV count here only by their static part.

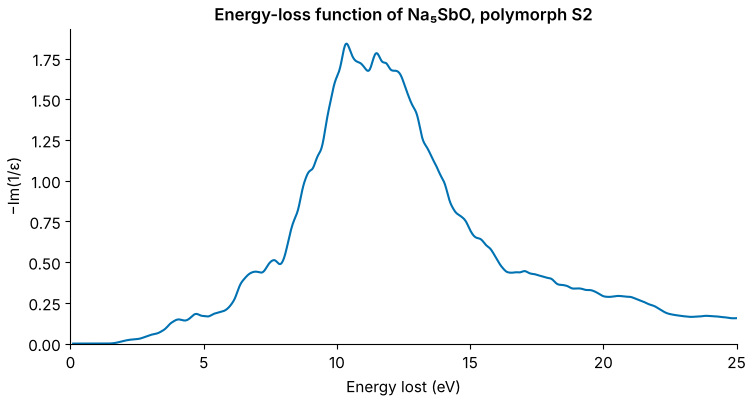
The loss function of the mean permittivity, as fast electrons would see it at small angles, moved up by 0.10 eV to HSE06's gap, smoothed by 0.1 eV.

| Peak (eV) | −Im(1/ε) | ε₁ there | ε₂ there |
| --- | --- | --- | --- |
| 10.36 | 1.84 | 0.06 | 0.51 |

A free-standing film of thickness d passes the share |(1 − r²) e^(iδ) / (1 − r² e^(2iδ))|² of the light, with r = (√ε − 1)/(√ε + 1) and δ = 2π √ε d/λ. The table gives it in %, for the mean permittivity.

| Wavelength (nm) | 50 nm | 200 nm | 1000 nm |
| --- | --- | --- | --- |
| 193 | 2.1 | 0.0 | 0.0 |
| 248 | 1.1 | 0.0 | 0.0 |
| 355 | 1.3 | 0.0 | 0.0 |
| 405 | 6.0 | 0.0 | 0.0 |
| 486 | 23.8 | 3.6 | 0.0 |
| 589 | 29.3 | 18.8 | 0.1 |
| 656 | 33.9 | 34.6 | 3.1 |
| 1064 | 63.6 | 98.9 | 79.6 |
| 1550 | 79.3 | 52.9 | 67.3 |
| 2500 | 91.0 | 51.2 | 99.3 |

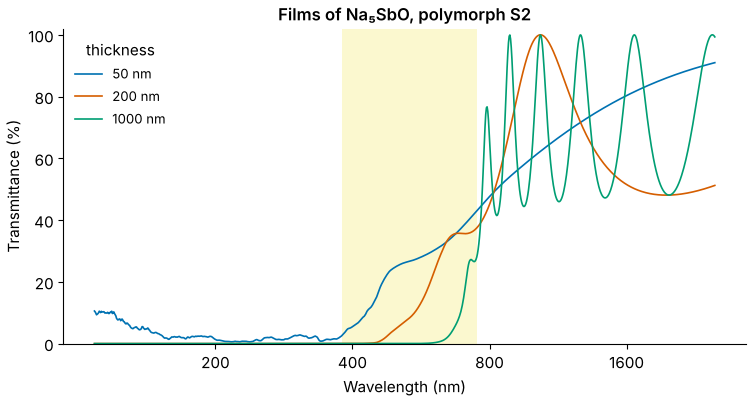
The transmittance of free-standing films of fine grains, with their interference fringes, moved up by 0.10 eV to HSE06's gap. Yellow marks the visible range.

#### Refractive index

Under the gap the principal indices are the roots of the tensor's eigenvalues, and the birefringence is the greatest less the least. The lattice's part, which lowers the index in the infrared, is left out.

| Wavelength (nm) | Least | Middle | Greatest | Mean | Birefringence |
| --- | --- | --- | --- | --- | --- |
| 1064 | 2.508 | 2.552 | 2.673 | 2.578 | 0.165 |
| 1550 | 2.444 | 2.479 | 2.586 | 2.503 | 0.143 |
| 2500 | 2.413 | 2.444 | 2.546 | 2.468 | 0.133 |
| 5000 | 2.399 | 2.429 | 2.528 | 2.452 | 0.129 |

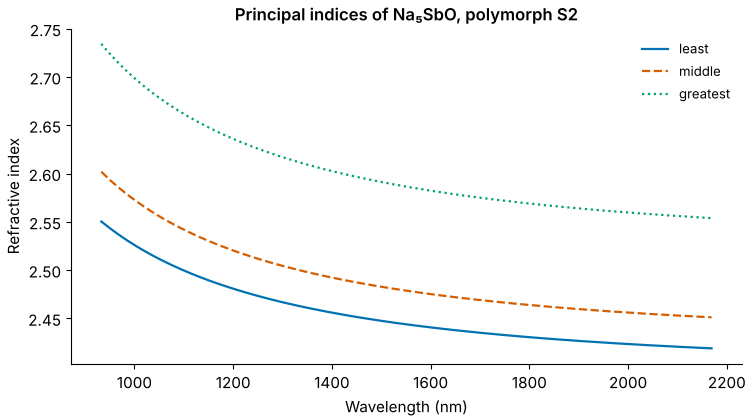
The three principal refractive indices where the crystal doesn't absorb by direct transitions, moved up by 0.10 eV to HSE06's gap. The lattice's part is left out.

Up to 1.07 eV the mean permittivity fits Sellmeier's form n² = 2.9070 + 3.0837 λ²/(λ² − 0.19878), with λ in µm, and misses by 1.2e-04 as a root mean square. From it come the group index, n − λ dn/dλ, and the dispersion of the group velocity, λ³/(2πc²) d²n/dλ². The lattice's part, which turns the dispersion negative in the infrared, is left out.

| Wavelength (nm) | Index | Group index | Dispersion (fs²/mm) |
| --- | --- | --- | --- |
| 1550 | 2.504 | 2.625 | 1101 |
| 2500 | 2.468 | 2.511 | 584 |

#### Excitons

The band structure's run gave the edges' curvatures along x, y and z, as inverse masses in units of the free electron's: 2.982, 0.042, 2.068 for holes and 5.533, 5.459, 6.572 for electrons. Their means are 1.697 and 5.855, so the reduced mass is μ = 1/(1.697 + 5.855) = 0.132. With the electronic permittivity ε = 5.99, the hydrogen model binds an exciton by 13.606 eV × μ/ε² = 50 meV, at a radius of 0.529 Å × ε/μ = 23.9 Å. The model leaves out the masses' anisotropy, and the lattice's own screening, which would lower the binding. kT at 300 K is 25.9 meV.

#### As a solar absorber

A film of thickness d with a mirror behind it absorbs the share 1 − exp(−2αd) of each energy in the standard spectrum AM1.5G (ASTM G173, 1000 W/m²), which gives its short-circuit current J. Its dark current is taken as the emission of a perfect absorber with its gap of 1.4290 eV, without spin–orbit coupling, at 300 K: J₀ = 2πq (kT)³ (x² + 2x + 2) exp(−x)/(h³c²) = 8.55e-19 mA/cm², with q the electron's charge and x the gap over kT. So a weak edge lowers the current, and isn't allowed to raise the open-circuit voltage, V = kT ln(J/J₀ + 1)/q. The efficiency is the greatest power on the diode's curve, J × V × the fill factor, over the sunlight's. All the sunlight above the gap would give 31.7 mA/cm² and 33.0%, which is Shockley and Queisser's limit. Defects, reflection and transport are left out.

| Thickness (nm) | J (mA/cm²) | Share of the light above the gap (%) | V (V) | Fill factor | Efficiency (%) |
| --- | --- | --- | --- | --- | --- |
| 50 | 11.90 | 38 | 1.140 | 0.893 | 12.1 |
| 100 | 15.85 | 50 | 1.147 | 0.894 | 16.2 |
| 200 | 19.42 | 61 | 1.152 | 0.894 | 20.0 |
| 500 | 22.94 | 72 | 1.157 | 0.895 | 23.7 |
| 1000 | 24.90 | 79 | 1.159 | 0.895 | 25.8 |
| 2000 | 26.48 | 84 | 1.160 | 0.895 | 27.5 |
| 5000 | 28.13 | 89 | 1.162 | 0.895 | 29.2 |

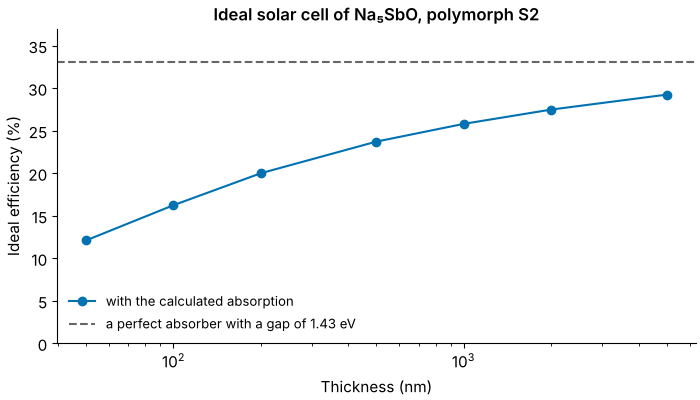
An ideal solar cell's efficiency against the film's thickness, with two passes of the light and a perfect absorber's dark current.

#### Error bars

Each value was found again from the coarser mesh's spectrum, and with the gap raised by its own error bar. Its error bar is the root of the sum of the two changes' squares. That covers the sampling of the Brillouin zone alone. The last column has each value with r²SCAN+rVV10's own gap, and so shows how much it hangs on the functional. Neither covers excitons, local fields or the lattice's motion.

|  | Finer mesh | Coarser mesh | Gap raised by its error bar | ± | With no shift |
| --- | --- | --- | --- | --- | --- |
| Mean electronic permittivity after the shift | 5.990 | 5.999 | 5.975 | 0.018 | 6.125 |
| Least principal permittivity | 5.733 | 5.730 | 5.719 | 0.015 | 5.856 |
| Greatest principal permittivity | 6.361 | 6.385 | 6.344 | 0.030 | 6.513 |
| Mean index at 1064 nm | 2.5777 | 2.5753 | 2.5729 | 0.0054 | 2.6205 |
| Birefringence at 1064 nm without local fields | 0.1655 | 0.1704 | 0.1643 | 0.0051 | 0.1770 |
| Energy at which absorption first reaches 1 per µm (eV) | 1.724 | 1.785 | 1.734 | 0.062 | 1.633 |
| Absorption 0.5 eV above the least direct gap (1/µm) | 3.51 | 2.28 | 3.53 | 1.23 | 3.32 |
| Absorption 1 eV above the least direct gap (1/µm) | 10.55 | 11.57 | 10.60 | 1.02 | 10.10 |
| Ideal solar efficiency of a 500 nm film (%) | 23.72 | 22.09 | 23.63 | 1.64 | 24.40 |
| Ideal solar efficiency of a 2 µm film (%) | 27.49 | 26.38 | 27.39 | 1.11 | 28.27 |
| Solar limit of a perfect absorber with the same gap (%) | 33.03 | 33.03 | 32.87 | 0.16 | 33.56 |
| Reflectance at 589 nm (%) | 25.61 | 25.97 | 25.54 | 0.37 | 26.17 |

The error bar of HSE06's gaps is the 0.0118 eV between its two meshes, and covers the mesh alone.

#### Limits

The shift rests on HSE06. Another hybrid can give another gap, which the error bars don't cover.

Tetrahedra give too little absorption just above a light band's edge, and that converges slowly with the mesh. So the onset may be too high, and any thin film's efficiency too low, by more than their error bars.

Local fields differ between the axes, so they can change the birefringence by far more than its error bar here. A self-consistent response to a field includes them, and this spectrum doesn't.



Further known sources of error: the limited number of empty bands.

## Carrier masses of Na5SbO (S2)

The bands are VASP's, in r²SCAN, with a Hubbard U where the polymorph has one.

The values are those of state S2, which stands for the polymorph.

### The bands

The cell, in Å, is the one relaxed in r²SCAN+rVV10, with 14 atoms. Tensors below are in its Cartesian frame, directions in square brackets are the nearest short multiples of its vectors, within 8°, and k-points are fractions of its reciprocal vectors.

```
    0.0797     0.0000    -5.9395
    0.0000    -6.3188     0.0000
   -7.9397     3.1594     0.0250
```

The density was found in r²SCAN with spin–orbit coupling, in VASP, with plane waves to 500 eV on a 5×5×5 mesh. rVV10, which serves the forces, is left out.

VASP printed these iterations, with the energy, its change and the residuals:

```
       N       E                     dE             d eps       ncg     rms          rms(c)
DAV:   1    -0.112090988878E+03   -0.11209E+03   -0.24796E+00 14530   0.140E+01    0.111E+00
DAV:   2    -0.112091029511E+03   -0.40634E-04   -0.27447E-01 21180   0.680E+00    0.760E-01
DAV:   3    -0.112069531961E+03    0.21498E-01   -0.66309E-02 16960   0.275E+00    0.361E-01
DAV:   4    -0.112068191586E+03    0.13404E-02   -0.71274E-03 18260   0.927E-01    0.285E-01
DAV:   5    -0.112066641033E+03    0.15506E-02   -0.81395E-03 17920   0.130E+00    0.119E-01
DAV:   6    -0.112066673195E+03   -0.32162E-04   -0.21509E-03 15980   0.416E-01    0.107E-01
DAV:   7    -0.112066343748E+03    0.32945E-03   -0.75492E-04 12090   0.260E-01    0.552E-02
DAV:   8    -0.112066018957E+03    0.32479E-03   -0.86312E-04 16160   0.369E-01    0.496E-02
DAV:   9    -0.112065927779E+03    0.91177E-04   -0.13632E-04 11475   0.209E-01    0.187E-02
DAV:  10    -0.112065886219E+03    0.41560E-04   -0.67379E-05  8670   0.184E-01    0.705E-03
DAV:  11    -0.112065895784E+03   -0.95647E-05   -0.31561E-05  8080   0.120E-01    0.585E-03
DAV:  12    -0.112065890167E+03    0.56168E-05   -0.12197E-05  7340   0.950E-02    0.232E-03
DAV:  13    -0.112065886308E+03    0.38590E-05   -0.96473E-06  7210   0.110E-01    0.156E-03
DAV:  14    -0.112065890992E+03   -0.46833E-05   -0.63140E-06  7110   0.682E-02    0.126E-03
DAV:  15    -0.112065891710E+03   -0.71878E-06   -0.52778E-06  7040   0.747E-02
   1 F= -.11206589E+03 E0= -.11206589E+03  d E =-.162963E-14  mag=     0.0000    -0.0000     0.0000
```

Transport needs the bands' slopes within a few kT of each edge, which a uniform mesh smooths over where a valley is narrow. So the levels were found on an 8×8×8 mesh, and its spacing was then halved, up to three times, wherever a band bends sharply near an edge. That gave 181 distinct k-points, 150 of them on the uniform mesh. 6 valence and 2 conduction bands come within 1.2 eV of the edges, and BoltzTraP2 fitted each by a Fourier series that reaches 235 Å in real space. The density, the levels and the fit took 2637 s on 60 CPUs (Intel Xeon).

These are the levels in eV that VASP returned at the 160 k-points that come nearest to either edge, with the nearest first. V1 is the highest valence level and C1 the lowest conduction level, and each stands for a pair of spinors.

| k | V3 | V2 | V1 | C1 | C2 |
| --- | --- | --- | --- | --- | --- |
| (0, 0, 0) | 0.9124 | 1.3043 | 1.4216 | 2.6848 | 3.4098 |
| (0, 0.031, 0) | 0.9047 | 1.2933 | 1.4187 | 2.7083 | 3.4161 |
| (0, 0, 0.031) | 0.9097 | 1.3010 | 1.4140 | 2.6979 | 3.4105 |
| (0.031, 0, −0.031) | 0.9029 | 1.2859 | 1.4129 | 2.7240 | 3.4284 |
| (0.031, 0.031, −0.031) | 0.8982 | 1.2817 | 1.4126 | 2.7348 | 3.4342 |
| (0, 0.062, 0) | 0.8811 | 1.2636 | 1.4121 | 2.7747 | 3.4349 |
| (0.031, 0, 0) | 0.9068 | 1.2956 | 1.4096 | 2.7125 | 3.4280 |
| (0, 0.125, −0.062) | 0.7954 | 1.1936 | 1.4086 | 2.9573 | 3.5011 |
| (0.062, 0.062, −0.062) | 0.8514 | 1.2241 | 1.3968 | 2.8691 | 3.5058 |
| (0.062, 0, −0.062) | 0.8730 | 1.2343 | 1.3965 | 2.8314 | 3.4823 |
| (0, 0.125, 0) | 0.7880 | 1.1841 | 1.3957 | 2.9928 | 3.5057 |
| (0, 0, 0.062) | 0.9016 | 1.2905 | 1.3942 | 2.7359 | 3.4125 |
| (0.062, 0.125, −0.125) | 0.7511 | 1.1622 | 1.3927 | 3.0707 | 3.5753 |
| (0, 0.188, −0.125) | 0.7314 | 1.1298 | 1.3901 | 3.2049 | 3.5980 |
| (0.062, 0.062, −0.125) | 0.8223 | 1.1913 | 1.3899 | 2.9457 | 3.5088 |
| (0.062, 0.125, −0.062) | 0.7690 | 1.1717 | 1.3887 | 3.0391 | 3.5735 |
| (0.062, 0, 0) | 0.8888 | 1.2662 | 1.3840 | 2.7903 | 3.4811 |
| (0, 0.062, 0.062) | 0.8578 | 1.2340 | 1.3775 | 2.8623 | 3.4408 |
| (0.062, 0, −0.125) | 0.8330 | 1.1832 | 1.3771 | 2.9498 | 3.4838 |
| (0.062, 0.125, −0.188) | 0.7453 | 1.1393 | 1.3759 | 3.1616 | 3.5826 |
| (0.062, 0.188, −0.188) | 0.7250 | 1.1111 | 1.3739 | 3.3209 | 3.6759 |
| (0.062, 0.062, 0) | 0.8575 | 1.2339 | 1.3733 | 2.8720 | 3.5067 |
| (0, 0.188, 0) | 0.7482 | 1.1196 | 1.3730 | 3.2533 | 3.6091 |
| (0.062, 0.188, −0.062) | 0.7265 | 1.1162 | 1.3696 | 3.2736 | 3.6725 |
| (0, 0.25, −0.125) | 0.7282 | 1.0811 | 1.3658 | 3.4317 | 3.7025 |
| (0.062, 0.125, 0) | 0.7782 | 1.1633 | 1.3656 | 3.0725 | 3.5793 |
| (0, 0.125, 0.062) | 0.7777 | 1.1571 | 1.3642 | 3.0899 | 3.5175 |
| (0.125, 0, −0.125) | 0.7594 | 1.1076 | 1.3639 | 3.1592 | 3.6613 |
| (0.062, 0.062, −0.188) | 0.7815 | 1.1457 | 1.3627 | 3.0832 | 3.5099 |
| (0.125, 0.125, −0.125) | 0.6975 | 1.1127 | 1.3596 | 3.2766 | 3.7667 |
| (0, 0, 0.125) | 0.8654 | 1.2356 | 1.3489 | 2.8695 | 3.4177 |
| (0.062, 0, −0.188) | 0.7842 | 1.1257 | 1.3453 | 3.1174 | 3.4765 |
| (0.125, 0.125, −0.25) | 0.7339 | 1.0762 | 1.3421 | 3.4655 | 3.7594 |
| (0, 0.25, 0) | 0.7594 | 1.0677 | 1.3410 | 3.4899 | 3.7236 |
| (0.125, 0, 0) | 0.8040 | 1.1547 | 1.3393 | 3.0452 | 3.6619 |
| (0, 0.062, 0.125) | 0.8114 | 1.1756 | 1.3388 | 3.0108 | 3.4470 |
| (0.062, 0, 0.062) | 0.8808 | 1.2704 | 1.3344 | 2.8377 | 3.4830 |
| (0.062, 0.062, 0.062) | 0.8397 | 1.2099 | 1.3341 | 2.9515 | 3.5110 |
| (0, 0.125, 0.125) | 0.7830 | 1.1182 | 1.3264 | 3.2261 | 3.5313 |
| (0.125, 0.125, 0) | 0.7136 | 1.1089 | 1.3244 | 3.2775 | 3.7632 |
| (0.125, 0.25, −0.25) | 0.7296 | 1.0490 | 1.3212 | 3.7200 | 3.9829 |
| (0, 0, 0.188) | 0.7971 | 1.1524 | 1.3195 | 3.0481 | 3.4168 |
| (0.125, 0, −0.25) | 0.7617 | 1.0457 | 1.3129 | 3.4453 | 3.6079 |
| (0.125, 0.25, −0.125) | 0.7055 | 1.0485 | 1.3117 | 3.6617 | 3.9767 |
| (0.062, 0, 0.125) | 0.8460 | 1.2139 | 1.3015 | 2.9570 | 3.4845 |
| (0, 0, 0.25) | 0.7897 | 1.0831 | 1.2957 | 3.2344 | 3.4065 |
| (0.125, 0, 0.125) | 0.7489 | 1.1136 | 1.2914 | 3.1705 | 3.6351 |
| (0.25, 0, −0.25) | 0.7303 | 0.9469 | 1.2869 | 3.5894 | 4.0894 |
| (0.125, 0.25, −0.375) | 0.7835 | 1.0310 | 1.2847 | 3.8404 | 4.0328 |
| (0, 0.375, −0.25) | 0.7672 | 0.9905 | 1.2815 | 3.7316 | 3.8880 |
| (0.125, 0.25, 0) | 0.7599 | 1.0310 | 1.2809 | 3.7050 | 4.0049 |
| (0.125, 0.125, 0.125) | 0.7594 | 1.0616 | 1.2772 | 3.4545 | 3.7482 |
| (0.25, 0.125, −0.25) | 0.7028 | 0.9764 | 1.2770 | 3.7772 | 4.1493 |
| (0.25, 0, −0.125) | 0.6362 | 0.9632 | 1.2757 | 3.5881 | 3.9647 |
| (0, 0.25, 0.125) | 0.8128 | 1.0300 | 1.2713 | 3.6075 | 3.7957 |
| (0.125, 0.125, −0.375) | 0.7991 | 1.0306 | 1.2702 | 3.6871 | 3.7633 |
| (0, 0.375, 0) | 0.8240 | 0.9715 | 1.2577 | 3.7627 | 3.8774 |
| (0.25, 0.125, −0.375) | 0.8037 | 0.9583 | 1.2575 | 3.8277 | 4.2072 |
| (0, 0.125, 0.25) | 0.8153 | 1.0366 | 1.2568 | 3.4471 | 3.6085 |
| (0, 0, 0.375) | 0.8319 | 1.0018 | 1.2548 | 3.3049 | 3.6009 |
| (0.125, 0, 0.25) | 0.7504 | 1.0422 | 1.2516 | 3.4411 | 3.5771 |
| (0.25, 0.125, −0.125) | 0.6292 | 0.9897 | 1.2439 | 3.8114 | 4.0036 |
| (0.125, 0.375, −0.375) | 0.7910 | 0.9820 | 1.2423 | 3.9825 | 4.1250 |
| (0.125, 0.375, −0.25) | 0.7732 | 0.9685 | 1.2382 | 3.9647 | 4.1448 |
| (0, 0, 0.5) | 0.8536 | 0.9727 | 1.2368 | 3.2692 | 3.7306 |
| (0.25, 0.25, −0.375) | 0.7856 | 0.9793 | 1.2359 | 4.2426 | 4.3908 |
| (0.125, 0, −0.375) | 0.8234 | 0.9947 | 1.2337 | 3.4866 | 3.7847 |
| (0.125, 0.25, 0.125) | 0.8243 | 1.0033 | 1.2326 | 3.8161 | 4.0605 |
| (0.25, 0, 0) | 0.5893 | 0.9680 | 1.2311 | 3.6727 | 3.8028 |
| (0.25, 0.25, −0.25) | 0.7235 | 0.9867 | 1.2252 | 4.1656 | 4.3611 |
| (0.125, 0.375, −0.125) | 0.7903 | 0.9589 | 1.2238 | 3.9588 | 4.1696 |
| (0.25, 0, 0.125) | 0.6059 | 0.9616 | 1.2227 | 3.6368 | 3.8514 |
| (0.125, 0.125, 0.25) | 0.8220 | 1.0145 | 1.2206 | 3.6291 | 3.7862 |
| (0.25, 0, −0.375) | 0.8285 | 0.9502 | 1.2205 | 3.6719 | 4.0913 |
| (0.25, 0, 0.25) | 0.7023 | 0.9549 | 1.2159 | 3.6522 | 3.9097 |
| (0.25, 0.125, 0) | 0.6202 | 0.9827 | 1.2157 | 3.8020 | 3.9880 |
| (0.375, 0, −0.375) | 0.8041 | 0.9563 | 1.2137 | 3.6422 | 4.0159 |
| (0, 0.125, 0.375) | 0.8393 | 0.9862 | 1.2117 | 3.4331 | 3.7953 |
| (0.125, 0.375, 0) | 0.8272 | 0.9587 | 1.2107 | 3.9733 | 4.1608 |
| (0.25, 0.125, 0.125) | 0.6986 | 0.9661 | 1.2095 | 3.7814 | 4.0579 |
| (0, 0.5, 0) | 0.8743 | 0.9223 | 1.2054 | 3.8278 | 3.8959 |
| (0.125, 0, 0.375) | 0.8137 | 0.9969 | 1.2035 | 3.4605 | 3.7796 |
| (0.125, 0.25, 0.5) | 0.8426 | 1.0119 | 1.2025 | 3.9055 | 4.1456 |
| (0.25, 0.25, 0.5) | 0.8579 | 0.9683 | 1.2025 | 4.3250 | 4.4067 |
| (0.25, 0.25, −0.125) | 0.6949 | 0.9747 | 1.2012 | 4.0857 | 4.3879 |
| (0.125, 0.375, 0.5) | 0.8186 | 0.9832 | 1.2000 | 3.9791 | 4.1880 |
| (0, 0.375, 0.125) | 0.8607 | 0.9526 | 1.1991 | 3.7479 | 3.9448 |
| (0.375, 0.125, −0.375) | 0.8283 | 0.8902 | 1.1980 | 3.7937 | 4.1738 |
| (0, 0.5, 0.125) | 0.8429 | 0.9356 | 1.1960 | 3.7763 | 3.9674 |
| (0.375, 0, −0.25) | 0.7916 | 0.8318 | 1.1945 | 3.6148 | 4.0935 |
| (0.125, 0.125, 0.5) | 0.8625 | 0.9992 | 1.1908 | 3.6164 | 3.9989 |
| (0.375, 0.125, 0.5) | 0.8206 | 0.9981 | 1.1890 | 3.8572 | 4.0844 |
| (0, 0.5, 0.25) | 0.8140 | 0.9426 | 1.1869 | 3.7510 | 4.0121 |
| (0.125, 0, 0.5) | 0.8504 | 0.9768 | 1.1856 | 3.4341 | 3.9265 |
| (0.25, 0.125, 0.25) | 0.8065 | 0.9601 | 1.1855 | 3.8604 | 4.0657 |
| (0, 0.25, 0.25) | 0.8375 | 0.9977 | 1.1841 | 3.6712 | 3.9176 |
| (0.125, 0.5, 0) | 0.8083 | 0.9608 | 1.1827 | 4.0424 | 4.1379 |
| (0.25, 0.25, 0) | 0.7334 | 0.9644 | 1.1824 | 4.0653 | 4.4389 |
| (0.25, 0.125, 0.5) | 0.8661 | 0.9898 | 1.1780 | 3.8991 | 4.1909 |
| (0.5, 0, 0.5) | 0.7515 | 1.0984 | 1.1773 | 3.6810 | 3.8161 |
| (0.125, 0.125, 0.375) | 0.8740 | 0.9917 | 1.1722 | 3.6019 | 3.9931 |
| (0.5, 0.125, 0.375) | 0.7725 | 1.0337 | 1.1722 | 3.8361 | 3.9413 |
| (0.125, 0.375, 0.125) | 0.8468 | 0.9611 | 1.1720 | 3.9834 | 4.1822 |
| (0.375, 0.25, 0.5) | 0.8577 | 0.9090 | 1.1694 | 4.1939 | 4.3762 |
| (0.25, 0.375, −0.375) | 0.7814 | 0.9626 | 1.1683 | 4.3441 | 4.5553 |
| (0.25, 0.375, 0.5) | 0.8146 | 0.9599 | 1.1671 | 4.4208 | 4.5600 |
| (0.125, 0.25, 0.25) | 0.8764 | 0.9873 | 1.1667 | 3.8940 | 4.1543 |
| (0.125, 0.5, 0.125) | 0.8148 | 0.9457 | 1.1664 | 4.0189 | 4.1889 |
| (0.25, 0.25, 0.125) | 0.8083 | 0.9559 | 1.1661 | 4.1426 | 4.4380 |
| (0.25, 0, 0.375) | 0.8036 | 0.9760 | 1.1646 | 3.7340 | 3.9345 |
| (0.5, 0.25, 0.375) | 0.7945 | 0.9536 | 1.1600 | 4.1620 | 4.2014 |
| (0.125, 0.5, 0.375) | 0.8284 | 0.9429 | 1.1597 | 4.0141 | 4.2261 |
| (0.375, 0.25, 0.375) | 0.8402 | 0.9632 | 1.1534 | 4.2290 | 4.3211 |
| (0.5, 0, 0.375) | 0.7508 | 1.0371 | 1.1517 | 3.6982 | 3.8137 |
| (0.25, 0.375, −0.25) | 0.7889 | 0.9360 | 1.1462 | 4.2737 | 4.6108 |
| (0.375, 0, 0.5) | 0.7918 | 1.0774 | 1.1447 | 3.7547 | 3.8941 |
| (0.375, 0.125, −0.25) | 0.7567 | 0.8529 | 1.1440 | 3.8242 | 4.2485 |
| (0.375, 0, 0.375) | 0.7874 | 1.0034 | 1.1434 | 3.7502 | 3.8896 |
| (0.125, 0.5, 0.25) | 0.8353 | 0.9252 | 1.1420 | 4.0043 | 4.2652 |
| (0.25, 0.25, 0.25) | 0.8782 | 0.9632 | 1.1396 | 4.2940 | 4.3890 |
| (0.375, 0.25, −0.375) | 0.8256 | 0.8843 | 1.1395 | 4.1965 | 4.4386 |
| (0.375, 0.125, 0.375) | 0.8128 | 1.0341 | 1.1394 | 3.9527 | 3.9780 |
| (0.25, 0.25, 0.375) | 0.8869 | 0.9926 | 1.1384 | 4.3420 | 4.4537 |
| (0, 0.25, 0.375) | 0.8203 | 0.9989 | 1.1382 | 3.6844 | 3.9799 |
| (0.25, 0.375, −0.125) | 0.7966 | 0.9239 | 1.1348 | 4.2340 | 4.6610 |
| (0.25, 0.125, 0.375) | 0.8640 | 1.0104 | 1.1342 | 3.9285 | 4.1035 |
| (0.125, 0.25, 0.375) | 0.8831 | 1.0072 | 1.1335 | 3.9110 | 4.2134 |
| (0.25, 0.375, 0) | 0.7981 | 0.9425 | 1.1324 | 4.2737 | 4.5495 |
| (0, 0.375, 0.25) | 0.8273 | 0.9766 | 1.1322 | 3.7192 | 4.0339 |
| (0.375, 0, 0.25) | 0.7529 | 0.8767 | 1.1289 | 3.6884 | 3.9979 |
| (0.375, 0.375, 0.375) | 0.8158 | 0.9258 | 1.1247 | 4.3959 | 4.4651 |
| (0.125, 0.375, 0.375) | 0.8519 | 0.9830 | 1.1243 | 3.9704 | 4.2812 |
| (0.375, 0.125, 0.25) | 0.8022 | 0.9377 | 1.1234 | 3.8542 | 4.0943 |
| (0.5, 0.25, 0.25) | 0.7883 | 0.9376 | 1.1233 | 4.1806 | 4.2144 |
| (0.25, 0.5, 0) | 0.7804 | 0.9509 | 1.1231 | 4.4121 | 4.4514 |
| (0.25, 0.375, 0.375) | 0.8669 | 0.9506 | 1.1227 | 4.4954 | 4.6222 |
| (0.25, 0, 0.5) | 0.8395 | 1.0229 | 1.1221 | 3.7378 | 4.0242 |
| (0.25, 0.375, 0.125) | 0.8381 | 0.9435 | 1.1179 | 4.3945 | 4.4931 |
| (0.5, 0.375, 0.25) | 0.7469 | 0.9368 | 1.1157 | 4.3133 | 4.4133 |
| (0.375, 0.375, 0.5) | 0.8059 | 0.9084 | 1.1153 | 4.4641 | 4.4859 |
| (0.125, 0.375, 0.25) | 0.8639 | 0.9697 | 1.1152 | 3.9738 | 4.2631 |
| (0.375, 0, −0.125) | 0.6817 | 0.8217 | 1.1143 | 3.6947 | 4.1244 |
| (0.375, 0.25, 0.25) | 0.8330 | 0.9526 | 1.1090 | 4.2097 | 4.3342 |
| (0.25, 0.5, 0.375) | 0.8102 | 0.9371 | 1.1087 | 4.3853 | 4.5518 |
| (0.5, 0.125, 0.25) | 0.7593 | 0.9654 | 1.1029 | 3.8781 | 3.9478 |
| (0.375, 0.25, −0.25) | 0.7675 | 0.8797 | 1.1028 | 4.2358 | 4.4129 |
| (0.375, 0.375, 0.25) | 0.8119 | 0.9378 | 1.1015 | 4.3586 | 4.5255 |
| (0.25, 0.5, 0.125) | 0.8181 | 0.9340 | 1.1003 | 4.3824 | 4.5516 |
| (0.375, 0.375, −0.375) | 0.7871 | 0.9029 | 1.0964 | 4.3299 | 4.5461 |
| (0.25, 0.375, 0.25) | 0.8831 | 0.9439 | 1.0946 | 4.4734 | 4.5635 |
| (0.375, 0.375, −0.25) | 0.7927 | 0.8846 | 1.0939 | 4.1833 | 4.4577 |
| (0.375, 0.125, 0.125) | 0.7398 | 0.8651 | 1.0889 | 3.8459 | 4.1979 |
| (0.375, 0.5, 0.25) | 0.7798 | 0.9350 | 1.0864 | 4.2228 | 4.4977 |
| (0.5, 0.5, 0.25) | 0.6991 | 0.9651 | 1.0862 | 4.2147 | 4.3319 |
| (0.375, 0.5, 0.375) | 0.7635 | 0.9293 | 1.0836 | 4.2630 | 4.5739 |
| (0.375, 0.25, −0.125) | 0.7432 | 0.8604 | 1.0833 | 4.2067 | 4.3764 |
| (0.375, 0.375, −0.125) | 0.7833 | 0.8890 | 1.0828 | 4.1344 | 4.4829 |
| (0.375, 0.125, −0.125) | 0.6748 | 0.8489 | 1.0803 | 3.9199 | 4.2583 |
| (0.25, 0.5, 0.25) | 0.8539 | 0.9205 | 1.0790 | 4.4022 | 4.6043 |
| (0.375, 0, 0.125) | 0.6648 | 0.8295 | 1.0769 | 3.7367 | 4.0567 |

BoltzTraP2 returned 1.4216 eV for the valence band's top and 2.6848 eV for the conduction band's bottom. Their difference is a gap of 1.263 eV, against 1.330 eV in the run that relaxed the cell, which had rVV10 and other settings, and no spin–orbit coupling. A semilocal gap is too narrow, and a hybrid functional widens it by mixing in exact exchange. In separate runs in our DFT code, the dielectric-dependent hybrid of r²SCAN made this state's gap 0.714 eV wider than r²SCAN did, so for transport the two sides were moved that much further apart. That matters only for carriers that heat excites across it, and leaves the masses as they are.

A series can swing between its points, so 28 further k-points beside the edges were calculated and kept out of the fit:

| k | V1 calculated | V1 fitted | C1 calculated | C1 fitted |
| --- | --- | --- | --- | --- |
| (0.009, −0.004, 0.005) | 1.4201 | 1.4201 | 2.6875 | 2.6875 |
| (0.006, 0.02, −0.014) | 1.4208 | 1.4208 | 2.6943 | 2.6942 |
| (−0.024, 0.012, 0.035) | 1.4125 | 1.4123 | 2.7254 | 2.7254 |
| (−0.044, 0.051, −0.028) | 1.4002 | 1.4001 | 2.7894 | 2.7899 |
| (0.009, −0.004, 0.13) | 1.3390 | 1.3398 | 2.8814 | 2.8814 |
| (0.006, 0.02, 0.111) | 1.3470 | 1.3477 | 2.8662 | 2.8662 |
| (−0.024, 0.012, 0.16) | 1.3430 | 1.3426 | 2.9976 | 2.9950 |
| (−0.044, 0.051, 0.097) | 1.3771 | 1.3767 | 2.9438 | 2.9432 |
| (0.009, 0.121, 0.005) | 1.3918 | 1.3918 | 2.9862 | 2.9863 |
| (0.006, 0.145, −0.014) | 1.3930 | 1.3930 | 3.0597 | 3.0598 |
| (−0.024, 0.137, 0.035) | 1.3818 | 1.3817 | 3.1019 | 3.1024 |
| (−0.044, 0.176, −0.028) | 1.3871 | 1.3871 | 3.2138 | 3.2144 |
| (0.009, 0.246, −0.12) | 1.3673 | 1.3672 | 3.4206 | 3.4206 |
| (0.006, 0.27, −0.139) | 1.3552 | 1.3553 | 3.4972 | 3.4968 |
| (−0.024, 0.262, −0.09) | 1.3567 | 1.3569 | 3.4880 | 3.4872 |
| (−0.044, 0.301, −0.153) | 1.3286 | 1.3288 | 3.6181 | 3.6176 |
| (0.134, −0.004, 0.005) | 1.3320 | 1.3321 | 3.0885 | 3.0918 |
| (0.131, 0.02, −0.014) | 1.3373 | 1.3376 | 3.0818 | 3.0846 |
| (0.101, 0.012, 0.035) | 1.3322 | 1.3293 | 2.9579 | 2.9542 |
| (0.081, 0.051, −0.028) | 1.3750 | 1.3751 | 2.8989 | 2.8975 |
| (0.134, −0.004, −0.12) | 1.3603 | 1.3602 | 3.1888 | 3.1891 |
| (0.131, 0.02, −0.139) | 1.3606 | 1.3604 | 3.1978 | 3.1985 |
| (0.101, 0.012, −0.09) | 1.3776 | 1.3781 | 2.9985 | 2.9962 |
| (0.081, 0.051, −0.153) | 1.3755 | 1.3758 | 3.0460 | 3.0453 |
| (0.134, 0.121, −0.12) | 1.3532 | 1.3531 | 3.2997 | 3.3024 |
| (0.131, 0.145, −0.139) | 1.3528 | 1.3526 | 3.3646 | 3.3670 |
| (0.101, 0.137, −0.09) | 1.3678 | 1.3679 | 3.2007 | 3.1994 |
| (0.081, 0.176, −0.153) | 1.3749 | 1.3750 | 3.2977 | 3.2969 |

Over all the bands, weighted by how near each level is to its edge, the root mean square miss is 0.6 meV. The series doesn't overshoot the calculated edges.

### Valleys and band edges

A valley is a minimum of a band's distance from the gap. Minima with a barrier of under 15 meV between them count as one valley, which is placed at a point of symmetry if it holds one, and its depth is that of its lowest point. These lie within 0.3 eV of their edge. Copies are those that symmetry makes, less any that are joined in that way, and more copies or bands hold more carriers at the same energy.

| Carriers | k | Depth (eV) | Copies | Bands |
| --- | --- | --- | --- | --- |
| holes | (0, 0, 0) | 0.000 | 1 | 1 |
| holes | (0, 0, 0) | 0.117 | 1 | 1 |
| electrons | (0, 0, 0) | 0.000 | 1 | 1 |

The highest valence band is 0.50 eV wide among the calculated points, and the lowest conduction band 1.81 eV.

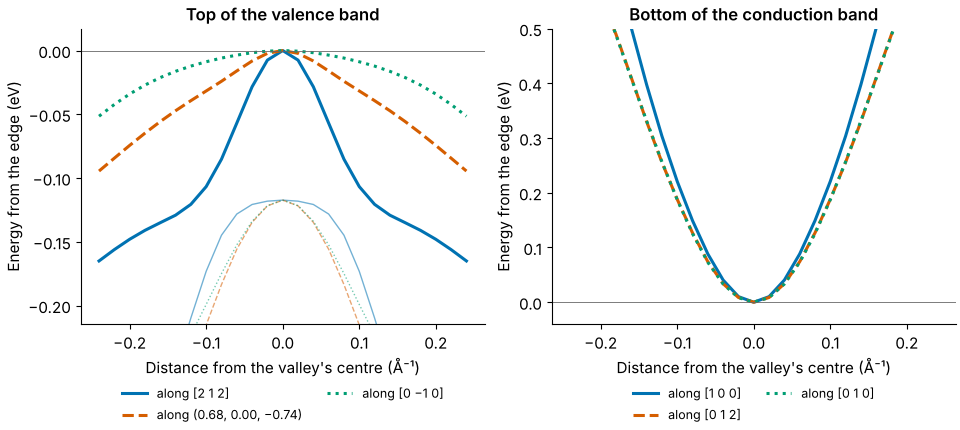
The interpolated bands of Na5SbO (S2) near each edge, in r²SCAN with spin–orbit coupling, along the three principal axes of that side's conductivity. Thick lines are the band at the edge, and thin ones any of the next three that come into view. The two panels have their own scales.

The band at the holes' edge, in eV from that edge, through k = (0, 0, 0):

| Distance (Å⁻¹) | Along [2 1 2] | Along (0.68, 0.00, −0.74) | Along [0 −1 0] |
| --- | --- | --- | --- |
| −0.24 | −0.1650 | −0.0945 | −0.0515 |
| −0.22 | −0.1561 | −0.0844 | −0.0423 |
| −0.20 | −0.1480 | −0.0744 | −0.0341 |
| −0.18 | −0.1410 | −0.0648 | −0.0271 |
| −0.16 | −0.1350 | −0.0557 | −0.0212 |
| −0.14 | −0.1291 | −0.0472 | −0.0163 |
| −0.12 | −0.1206 | −0.0393 | −0.0122 |
| −0.10 | −0.1067 | −0.0317 | −0.0088 |
| −0.08 | −0.0852 | −0.0241 | −0.0059 |
| −0.06 | −0.0569 | −0.0160 | −0.0036 |
| −0.04 | −0.0284 | −0.0082 | −0.0017 |
| −0.02 | −0.0075 | −0.0022 | −0.0005 |
| 0.00 | 0.0000 | 0.0000 | 0.0000 |
| 0.02 | −0.0075 | −0.0022 | −0.0005 |
| 0.04 | −0.0284 | −0.0082 | −0.0017 |
| 0.06 | −0.0569 | −0.0160 | −0.0036 |
| 0.08 | −0.0852 | −0.0241 | −0.0059 |
| 0.10 | −0.1067 | −0.0317 | −0.0088 |
| 0.12 | −0.1206 | −0.0393 | −0.0122 |
| 0.14 | −0.1291 | −0.0472 | −0.0163 |
| 0.16 | −0.1350 | −0.0557 | −0.0212 |
| 0.18 | −0.1410 | −0.0648 | −0.0271 |
| 0.20 | −0.1480 | −0.0744 | −0.0341 |
| 0.22 | −0.1561 | −0.0844 | −0.0423 |
| 0.24 | −0.1650 | −0.0945 | −0.0515 |

Its rise is its mean move away from the gap at ±0.04 Å⁻¹, and a parabola has m/mₑ = 3.81 eV Å² × k² over that rise. These masses are the fitted series' at this one point, and the next section's average over all the warm carriers.

| Along | Rise (meV) | Mass (mₑ) |
| --- | --- | --- |
| [2 1 2] | 28.40 | 0.21 |
| (0.68, 0.00, −0.74) | 8.20 | 0.74 |
| [0 −1 0] | 1.70 | 3.6 |

The band at the electrons' edge, in eV from that edge, through k = (0, 0, 0):

| Distance (Å⁻¹) | Along [1 0 0] | Along [0 1 2] | Along [0 1 0] |
| --- | --- | --- | --- |
| −0.24 | 0.9045 | 0.6331 | 0.7169 |
| −0.22 | 0.8170 | 0.6055 | 0.6437 |
| −0.20 | 0.7167 | 0.5575 | 0.5670 |
| −0.18 | 0.6094 | 0.4898 | 0.4884 |
| −0.16 | 0.5012 | 0.4104 | 0.4093 |
| −0.14 | 0.3978 | 0.3302 | 0.3315 |
| −0.12 | 0.3037 | 0.2558 | 0.2568 |
| −0.10 | 0.2209 | 0.1881 | 0.1874 |
| −0.08 | 0.1491 | 0.1267 | 0.1253 |
| −0.06 | 0.0882 | 0.0740 | 0.0730 |
| −0.04 | 0.0405 | 0.0337 | 0.0333 |
| −0.02 | 0.0102 | 0.0086 | 0.0084 |
| 0.00 | 0.0000 | 0.0000 | 0.0000 |
| 0.02 | 0.0102 | 0.0086 | 0.0084 |
| 0.04 | 0.0405 | 0.0337 | 0.0333 |
| 0.06 | 0.0882 | 0.0740 | 0.0730 |
| 0.08 | 0.1491 | 0.1267 | 0.1253 |
| 0.10 | 0.2209 | 0.1881 | 0.1874 |
| 0.12 | 0.3037 | 0.2558 | 0.2568 |
| 0.14 | 0.3978 | 0.3302 | 0.3315 |
| 0.16 | 0.5012 | 0.4104 | 0.4093 |
| 0.18 | 0.6094 | 0.4898 | 0.4884 |
| 0.20 | 0.7167 | 0.5575 | 0.5670 |
| 0.22 | 0.8170 | 0.6055 | 0.6437 |
| 0.24 | 0.9045 | 0.6331 | 0.7169 |

Its rises and masses are found in the same way.

| Along | Rise (meV) | Mass (mₑ) |
| --- | --- | --- |
| [1 0 0] | 40.50 | 0.15 |
| [0 1 2] | 33.70 | 0.18 |
| [0 1 0] | 33.30 | 0.18 |

### Effective masses

The mass that counts for conduction averages over every valley and band that the carriers occupy. With one time τ between collisions, σ = ne²τ/m, so the calculated σ/τ and n give the tensor 1/m without any knowledge of τ.

For holes at 300 K, BoltzTraP2 returned these densities and conductivities, with σ/τ in 10¹⁶ S/(m s):

| Fermi level into the band (eV) | Holes per cm³ | xx | xy | xz | yy | yz | zz |
| --- | --- | --- | --- | --- | --- | --- | --- |
| −0.220 | 1.07×10¹⁶ | 0.0298 | 0.0000 | 0.0161 | 0.0072 | 0.0000 | 0.0270 |
| −0.200 | 2.32×10¹⁶ | 0.0645 | 0.0000 | 0.0349 | 0.0156 | 0.0000 | 0.0585 |
| −0.180 | 5.03×10¹⁶ | 0.1399 | 0.0000 | 0.0756 | 0.0337 | 0.0000 | 0.1268 |
| −0.160 | 1.09×10¹⁷ | 0.3031 | 0.0000 | 0.1638 | 0.0731 | 0.0000 | 0.2749 |
| −0.140 | 2.36×10¹⁷ | 0.6565 | 0.0000 | 0.3546 | 0.1585 | 0.0000 | 0.5953 |
| −0.120 | 5.11×10¹⁷ | 1.4202 | 0.0000 | 0.7671 | 0.3431 | 0.0000 | 1.2880 |
| −0.100 | 1.10×10¹⁸ | 3.0650 | −0.0001 | 1.6552 | 0.7419 | 0.0000 | 2.7801 |
| −0.080 | 2.38×10¹⁸ | 6.5821 | −0.0001 | 3.5529 | 1.5995 | 0.0000 | 5.9723 |
| −0.060 | 5.09×10¹⁸ | 13.9891 | −0.0003 | 7.5437 | 3.4276 | 0.0000 | 12.7024 |
| −0.040 | 1.08×10¹⁹ | 29.1210 | −0.0008 | 15.6711 | 7.2553 | −0.0002 | 26.4829 |
| −0.020 | 2.21×10¹⁹ | 58.3384 | −0.0018 | 31.2575 | 15.0035 | −0.0005 | 53.2205 |
| 0.000 | 4.37×10¹⁹ | 109.8040 | −0.0042 | 58.3132 | 29.8167 | −0.0010 | 100.7830 |
| +0.020 | 8.12×10¹⁹ | 189.9040 | −0.0077 | 99.1751 | 55.8974 | −0.0010 | 176.1880 |

Between those rows, the 1.0×10¹⁷ holes per cm³ of a net doping of 10¹⁷ have this σ/τ, in the same unit:

```
    0.2783     0.0000     0.1503
    0.0000     0.0672     0.0000
    0.1503     0.0000     0.2524
```

Dividing by ne²/mₑ = 0.2818, also in that unit, gives 1/m in 1/mₑ:

```
    0.988     0.000     0.534
    0.000     0.238     0.000
    0.534     0.000     0.896
```

Its principal masses are 0.68 along [−2 −1 −2], 2.5 along (−0.68, 0.00, 0.74) and 4.2 along [0 −1 0]. The conductivity mass of grains side by side is their harmonic mean, 1.41 mₑ. The Fermi level lies 0.162 eV from the edge, inside the gap, where one parabolic band of free electrons would hold 4.72×10¹⁶ per cm³. The density-of-states mass is therefore (1.00×10¹⁷/4.72×10¹⁶)^(2/3) = 1.65 mₑ.

With four different tenths of the k-points left out of the fit, though never the two at the edges, the conductivity mass is 1.413, 1.414, 1.414 and 1.414. Its largest change, 7.4×10⁻⁴ mₑ, is taken as the error from the sampling.

For electrons at 300 K, BoltzTraP2 returned these densities and conductivities, with σ/τ in 10¹⁶ S/(m s):

| Fermi level into the band (eV) | Electrons per cm³ | xx | xy | xz | yy | yz | zz |
| --- | --- | --- | --- | --- | --- | --- | --- |
| −0.127 | 1.32×10¹⁶ | 0.1943 | 0.0000 | 0.0031 | 0.1921 | 0.0000 | 0.2338 |
| −0.107 | 2.86×10¹⁶ | 0.4198 | 0.0001 | 0.0066 | 0.4150 | −0.0001 | 0.5053 |
| −0.087 | 6.16×10¹⁶ | 0.9041 | 0.0002 | 0.0142 | 0.8939 | −0.0002 | 1.0883 |
| −0.067 | 1.32×10¹⁷ | 1.9328 | 0.0003 | 0.0301 | 1.9110 | −0.0004 | 2.3267 |
| −0.047 | 2.78×10¹⁷ | 4.0707 | 0.0007 | 0.0626 | 4.0255 | −0.0008 | 4.9011 |
| −0.027 | 5.71×10¹⁷ | 8.3326 | 0.0015 | 0.1249 | 8.2424 | −0.0016 | 10.0350 |
| −0.007 | 1.12×10¹⁸ | 16.2464 | 0.0030 | 0.2319 | 16.0792 | −0.0025 | 19.5739 |
| +0.013 | 2.05×10¹⁸ | 29.5185 | 0.0049 | 0.3870 | 29.2415 | −0.0027 | 35.5835 |
| +0.033 | 3.47×10¹⁸ | 49.3116 | 0.0076 | 0.5669 | 48.9177 | −0.0001 | 59.4755 |
| +0.053 | 5.41×10¹⁸ | 75.7975 | 0.0112 | 0.7299 | 75.3424 | 0.0061 | 91.4685 |
| +0.073 | 7.90×10¹⁸ | 108.3920 | 0.0117 | 0.8384 | 108.0260 | 0.0140 | 130.8910 |
| +0.093 | 1.09×10¹⁹ | 146.2700 | 0.0049 | 0.8637 | 146.2310 | 0.0199 | 176.8230 |
| +0.113 | 1.44×10¹⁹ | 188.7110 | −0.0054 | 0.7887 | 189.2680 | 0.0250 | 228.4710 |
| +0.133 | 1.84×10¹⁹ | 235.1510 | −0.0083 | 0.6174 | 236.5750 | 0.0278 | 285.2440 |
| +0.153 | 2.28×10¹⁹ | 285.1680 | 0.0080 | 0.3731 | 287.7090 | 0.0145 | 346.7430 |
| +0.173 | 2.78×10¹⁹ | 338.5090 | 0.0222 | 0.0849 | 342.2940 | −0.0186 | 412.7670 |

Between those rows, the 1.0×10¹⁷ electrons per cm³ of a net doping of 10¹⁷ have this σ/τ, in the same unit:

```
    1.4662     0.0003     0.0229
    0.0003     1.4497    -0.0003
    0.0229    -0.0003     1.7650
```

Dividing by ne²/mₑ = 0.2818, also in that unit, gives 1/m in 1/mₑ:

```
    5.203     0.001     0.081
    0.001     5.144    -0.001
    0.081    -0.001     6.264
```

Its principal masses are 0.16 along [−1 0 0], 0.19 along [0 −1 −2] and 0.19 along [0 −1 0]. The conductivity mass of grains side by side is their harmonic mean, 0.181 mₑ. The Fermi level lies 0.074 eV from the edge, inside the gap, where one parabolic band of free electrons would hold 1.38×10¹⁸ per cm³. The density-of-states mass is therefore (1.00×10¹⁷/1.38×10¹⁸)^(2/3) = 0.174 mₑ.

With four different tenths of the k-points left out of the fit, though never the two at the edges, the conductivity mass is 0.1806, 0.1807, 0.1803 and 0.1806. Its largest change, 3.0×10⁻⁴ mₑ, is taken as the error from the sampling. BoltzTraP2's four fits and sums, for both carriers, took 55 s on 4 CPUs (AMD EPYC).

Hotter carriers reach further from the edge, where a band is no longer a parabola and other valleys begin:

| Carriers | T (K) | Lightest | Middle | Heaviest | Conductivity mass | Density-of-states mass |
| --- | --- | --- | --- | --- | --- | --- |
| holes | 300 | 0.677 | 2.46 | 4.20 | 1.41 | 1.65 |
| holes | 600 | 1.23 | 3.31 | 4.70 | 2.25 | 2.17 |
| holes | 900 | 1.85 | 4.24 | 6.08 | 3.19 | 2.58 |
| electrons | 300 | 0.159 | 0.192 | 0.194 | 0.181 | 0.174 |
| electrons | 600 | 0.174 | 0.212 | 0.212 | 0.198 | 0.182 |
| electrons | 900 | 0.189 | 0.231 | 0.233 | 0.215 | 0.191 |

### The undoped crystal

A band holds carriers as N = 2(m kT/2πħ²)^(3/2) levels at its edge would, with m the density-of-states mass above. Heat then excites nᵢ = √(N_c N_v) exp(−E_g/2kT) of each kind. The gap is 1.263 + 0.714 = 1.977 eV, with the correction from the dielectric-dependent hybrid of r²SCAN, and is kept at its value for atoms at rest. Hybrids differ in how much exact exchange they mix in, and so in the gap. In the calculation of this polymorph's optics, HSE06 widens it by 1.429 − 1.331 = 0.098 eV. That would multiply nᵢ at 300 K by exp((0.714 − 0.098) eV/2kT), which is about 1.5×10⁵, and shows how uncertain nᵢ is.

| T (K) | N_c (per cm³) | N_v (per cm³) | E_g/2kT | nᵢ (per cm³) | Fermi level above the valence top (eV) |
| --- | --- | --- | --- | --- | --- |
| 300 | 1.82×10¹⁸ | 5.31×10¹⁹ | 38.24 | 243 | 1.032 |
| 600 | 5.52×10¹⁸ | 2.27×10²⁰ | 19.12 | 1.76×10¹¹ | 1.085 |
| 900 | 1.09×10¹⁹ | 5.40×10²⁰ | 12.75 | 2.23×10¹⁴ | 1.140 |

### The Hall effect

With one kind of carrier alone, a Hall measurement gives n/r in place of the carriers' density n. With one time between collisions, the factor r is 1 for a single parabolic band, and departs from it where bands are warped or where light and heavy carriers conduct together. The sums were taken on a mesh of 81×99×63. For each carrier, S is the sum of v²(−∂f/∂E) along an axis, in 1/mₑ, and A is that of the slopes times the band's curvature in the plane of two axes, in 1/mₑ². For a field along axis 3, r₃ = A₁₂/(S₁S₂), and likewise for the others. None is given where the carriers would have to move along an axis with a mass over 3, since they would hop. A time that changes with energy would raise r. The fit and these sums took 16 s on 16 CPUs (AMD EPYC).

For holes, axes 1, 2 and 3 lie along [2 1 2], (−0.68, 0.00, 0.74) and [0 1 0].

| T (K) | Per cm³ | S₁ | S₂ | S₃ | A₂₃ | A₁₃ | A₁₂ | r₃ |
| --- | --- | --- | --- | --- | --- | --- | --- | --- |
| 300 | 10¹⁷ | 1.477 | 0.4061 | 0.2383 | 0.1024 | 0.2334 | 0.6715 | 1.12 |
| 300 | 10¹⁹ | 1.439 | 0.3991 | 0.2394 | 0.1019 | 0.2301 | 0.6359 | 1.11 |
| 300 | 10²⁰ | 1.194 | 0.3599 | 0.2450 | 0.09941 | 0.2128 | 0.4422 | 1.03 |
| 600 | 10¹⁷ | 0.8142 | 0.3036 | 0.2128 | 0.09277 | 0.1651 | 0.2685 | 1.09 |
| 600 | 10¹⁹ | 0.8075 | 0.3026 | 0.2125 | 0.09268 | 0.1644 | 0.2645 | 1.09 |
| 600 | 10²⁰ | 0.7537 | 0.2943 | 0.2099 | 0.09185 | 0.1587 | 0.2336 | 1.06 |
| 900 | 10¹⁷ | 0.5368 | 0.2388 | 0.1646 | 0.07095 | 0.1130 | 0.1406 | 1.10 |
| 900 | 10¹⁹ | 0.5346 | 0.2384 | 0.1643 | 0.07083 | 0.1127 | 0.1395 | 1.10 |
| 900 | 10²⁰ | 0.5159 | 0.2345 | 0.1617 | 0.06972 | 0.1096 | 0.1304 | 1.09 |

For electrons, axes 1, 2 and 3 lie along [1 0 0], [0 1 2] and [0 1 0].

| T (K) | Per cm³ | S₁ | S₂ | S₃ | A₂₃ | A₁₃ | A₁₂ | r₁ | r₂ | r₃ |
| --- | --- | --- | --- | --- | --- | --- | --- | --- | --- | --- |
| 300 | 10¹⁷ | 6.270 | 5.198 | 5.145 | 26.83 | 32.36 | 32.70 | 1.00 | 1.00 | 1.00 |
| 300 | 10¹⁹ | 5.794 | 4.797 | 4.790 | 23.06 | 27.84 | 27.90 | 1.00 | 1.00 | 1.00 |
| 300 | 10²⁰ | 4.474 | 3.506 | 3.506 | 12.34 | 15.71 | 15.67 | 1.00 | 1.00 | 1.00 |
| 600 | 10¹⁷ | 5.734 | 4.729 | 4.722 | 22.59 | 27.35 | 27.42 | 1.01 | 1.01 | 1.01 |
| 600 | 10¹⁹ | 5.454 | 4.480 | 4.496 | 20.38 | 24.76 | 24.70 | 1.01 | 1.01 | 1.01 |
| 600 | 10²⁰ | 4.392 | 3.372 | 3.418 | 11.72 | 15.14 | 14.92 | 1.02 | 1.01 | 1.01 |
| 900 | 10¹⁷ | 5.297 | 4.302 | 4.330 | 19.13 | 23.41 | 23.31 | 1.03 | 1.02 | 1.02 |
| 900 | 10¹⁹ | 5.116 | 4.128 | 4.170 | 17.70 | 21.78 | 21.61 | 1.03 | 1.02 | 1.02 |

### Limits

A mass's error bar is its largest change when a tenth of the k-points is left out of the fit. That covers the sampling alone, and not the functional or the model. Along [0 −1 0] the holes' mass is over 3, so their motion that way would be by hopping, and band transport's values along it aren't to be believed. No Boltzmann mobility is given. It would need the static permittivity and the elastic constants of this cell from DFT. Whether the crystal can be doped is a question for its defects.

## Thermoelectric transport in Na5SbO (S2)

The bands are VASP's, in r²SCAN, with a Hubbard U where the polymorph has one.

The values are those of state S2, which stands for the polymorph. The bands, and any rates of scattering, are those of the calculation of the carriers.

### From the bands alone

The Seebeck coefficient S is the mean entropy that a carrier takes with it, over its charge. It depends on how the time between collisions changes with energy, and not on its size, so with few carriers, all of one kind, the bands nearly settle it. Rigid bands are filled to each doping. Two simple models show how much it hangs on the scattering: one time for all carriers, and a rate in proportion to the density of states, as sound waves give. σ/τ is the conductivity for each second of that one time. A mean S is tr(σS)/tr σ, in which each direction counts by its conductivity, so off-diagonal terms can put it outside the three entries shown. The second model's rate can turn the sign of S, which is that model's doing and no prediction. Where heat excites about as many carriers as the doping gives, electrons and holes cancel in S, which then hangs on the gap and on the ratio of their times.

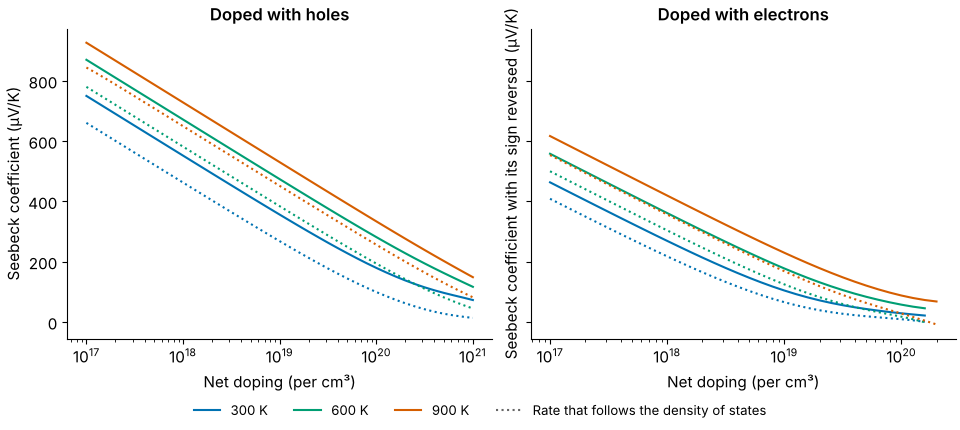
The Seebeck coefficient of Na5SbO (S2) from its bands alone, for grains side by side. Solid lines give every carrier the same time between collisions, and dotted ones a rate of scattering in proportion to the density of states.

With holes, BoltzTraP2's sums give the following, with S in μV/K:

| T (K) | Net doping per cm³ | Fermi level into the band (eV) | S xx | S yy | S zz | Mean S | Mean S in the second model | σ/τ (S/(m s)) |
| --- | --- | --- | --- | --- | --- | --- | --- | --- |
| 300 | 10¹⁷ | −0.162 | +745 | +807 | +758 | +750 | +661 | 1.99×10¹⁵ |
| 300 | 3×10¹⁷ | −0.134 | +651 | +712 | +663 | +656 | +566 | 5.98×10¹⁵ |
| 300 | 10¹⁸ | −0.103 | +547 | +608 | +560 | +552 | +463 | 1.99×10¹⁶ |
| 300 | 3×10¹⁸ | −0.074 | +453 | +514 | +466 | +458 | +369 | 5.94×10¹⁶ |
| 300 | 10¹⁹ | −0.042 | +352 | +411 | +364 | +357 | +268 | 1.95×10¹⁷ |
| 300 | 3×10¹⁹ | −0.011 | +262 | +319 | +276 | +267 | +182 | 5.63×10¹⁷ |
| 300 | 10²⁰ | +0.027 | +175 | +223 | +190 | +180 | +100 | 1.69×10¹⁸ |
| 300 | 3×10²⁰ | +0.073 | +113 | +148 | +128 | +118 | +45 | 4.19×10¹⁸ |
| 300 | 10²¹ | +0.145 | +68 | +79 | +82 | +73 | +14 | 1.06×10¹⁹ |
| 600 | 10¹⁷ | −0.400 | +863 | +898 | +885 | +870 | +780 | 1.25×10¹⁵ |
| 600 | 3×10¹⁷ | −0.343 | +768 | +804 | +790 | +776 | +686 | 3.75×10¹⁵ |
| 600 | 10¹⁸ | −0.280 | +665 | +700 | +686 | +672 | +582 | 1.25×10¹⁶ |
| 600 | 3×10¹⁸ | −0.224 | +570 | +605 | +592 | +577 | +488 | 3.74×10¹⁶ |
| 600 | 10¹⁹ | −0.161 | +467 | +502 | +489 | +474 | +385 | 1.24×10¹⁷ |
| 600 | 3×10¹⁹ | −0.103 | +374 | +408 | +395 | +381 | +292 | 3.68×10¹⁷ |
| 600 | 10²⁰ | −0.037 | +274 | +306 | +296 | +282 | +194 | 1.18×10¹⁸ |
| 600 | 3×10²⁰ | +0.029 | +191 | +215 | +212 | +198 | +114 | 3.24×10¹⁸ |
| 600 | 10²¹ | +0.117 | +109 | +119 | +130 | +117 | +45 | 8.72×10¹⁸ |
| 900 | 10¹⁷ | −0.666 | +920 | +938 | +941 | +927 | +844 | 8.83×10¹⁴ |
| 900 | 3×10¹⁷ | −0.581 | +825 | +844 | +846 | +832 | +754 | 2.65×10¹⁵ |
| 900 | 10¹⁸ | −0.488 | +722 | +741 | +743 | +729 | +650 | 8.83×10¹⁵ |
| 900 | 3×10¹⁸ | −0.403 | +627 | +646 | +648 | +634 | +555 | 2.65×10¹⁶ |
| 900 | 10¹⁹ | −0.309 | +524 | +542 | +544 | +531 | +452 | 8.80×10¹⁶ |
| 900 | 3×10¹⁹ | −0.223 | +429 | +448 | +450 | +436 | +358 | 2.62×10¹⁷ |
| 900 | 10²⁰ | −0.128 | +327 | +344 | +348 | +334 | +257 | 8.57×10¹⁷ |
| 900 | 3×10²⁰ | −0.036 | +237 | +251 | +257 | +243 | +168 | 2.43×10¹⁸ |
| 900 | 10²¹ | +0.077 | +143 | +150 | +161 | +149 | +82 | 6.89×10¹⁸ |

With four different tenths of the k-points left out of the fit, the mean S at 300 K and 10¹⁹ holes per cm³ is +356.5, +356.4, +356.4 and +356.7.

With electrons, BoltzTraP2's sums give the following, with S in μV/K:

| T (K) | Net doping per cm³ | Fermi level into the band (eV) | S xx | S yy | S zz | Mean S | Mean S in the second model | σ/τ (S/(m s)) |
| --- | --- | --- | --- | --- | --- | --- | --- | --- |
| 300 | 10¹⁷ | −0.074 | −463 | −464 | −464 | −464 | −409 | 1.56×10¹⁶ |
| 300 | 3×10¹⁷ | −0.045 | −369 | −370 | −370 | −370 | −316 | 4.67×10¹⁶ |
| 300 | 10¹⁸ | −0.011 | −269 | −270 | −269 | −269 | −218 | 1.55×10¹⁷ |
| 300 | 3×10¹⁸ | +0.027 | −183 | −184 | −183 | −183 | −137 | 4.57×10¹⁷ |
| 300 | 10¹⁹ | +0.087 | −104 | −105 | −105 | −105 | −66 | 1.44×10¹⁸ |
| 300 | 3×10¹⁹ | +0.181 | −57 | −57 | −58 | −57 | −28 | 3.90×10¹⁸ |
| 300 | 10²⁰ | +0.365 | −28 | −28 | −31 | −29 | −9 | 1.08×10¹⁹ |
| 600 | 10¹⁷ | −0.207 | −557 | −559 | −559 | −558 | −500 | 1.43×10¹⁶ |
| 600 | 3×10¹⁷ | −0.150 | −463 | −464 | −465 | −464 | −406 | 4.27×10¹⁶ |
| 600 | 10¹⁸ | −0.085 | −361 | −362 | −362 | −362 | −304 | 1.42×10¹⁷ |
| 600 | 3×10¹⁸ | −0.022 | −269 | −271 | −271 | −270 | −214 | 4.21×10¹⁷ |
| 600 | 10¹⁹ | +0.060 | −177 | −178 | −179 | −178 | −125 | 1.36×10¹⁸ |
| 600 | 3×10¹⁹ | +0.166 | −107 | −108 | −111 | −109 | −62 | 3.76×10¹⁸ |
| 600 | 10²⁰ | +0.355 | −52 | −57 | −62 | −58 | −18 | 1.05×10¹⁹ |
| 900 | 10¹⁷ | −0.364 | −614 | −617 | −620 | −617 | −554 | 1.31×10¹⁶ |
| 900 | 3×10¹⁷ | −0.278 | −519 | −523 | −526 | −523 | −460 | 3.92×10¹⁶ |
| 900 | 10¹⁸ | −0.183 | −416 | −420 | −423 | −420 | −357 | 1.30×10¹⁷ |
| 900 | 3×10¹⁸ | −0.093 | −323 | −327 | −330 | −327 | −265 | 3.88×10¹⁷ |
| 900 | 10¹⁹ | +0.015 | −226 | −230 | −234 | −230 | −169 | 1.26×10¹⁸ |
| 900 | 3×10¹⁹ | +0.138 | −146 | −151 | −156 | −152 | −93 | 3.54×10¹⁸ |
| 900 | 10²⁰ | +0.334 | −74 | −90 | −96 | −88 | −28 | 9.98×10¹⁸ |

With four different tenths of the k-points left out of the fit, the mean S at 300 K and 10¹⁹ electrons per cm³ is −104.7, −104.8, −104.7 and −104.7.

### Limits

The error bar on a Seebeck coefficient from the bands alone is its largest change when a tenth of the k-points is left out of the fit. That covers the sampling alone, and not the functional or the model. Along [0 −1 0] the holes' mass is over 3, so their motion that way would be by hopping, and band transport's values along it aren't to be believed. No power factor is given. It would need the static permittivity and the elastic constants of this cell from DFT. The bands are taken as rigid, and as they are at 0 K. Whether the crystal can be doped so far, or survives these temperatures, isn't decided here.
